# Simulated properties of VCo5F20, polymorph S2

The nominal charges in VCo5F20 are V +5, Co +3 and F -1. A structure search gave the polymorphs and their orderings their names. “The learned potential” is the interatomic potential of that search. Our DFT code, like VASP, is a plane-wave DFT code. r²SCAN+EpsX is a hybrid whose share of exact exchange is set by the crystal's calculated ε∞. These logs supplement a report on the compound, whose other calculations supply the inputs that aren't derived here.

S2, an ordered state, as relaxed in r²SCAN+rVV10 with no U, in fractional coordinates:
P1; a 5.297, b 9.548, c 13.624, α 79.7, β 83.8, γ 90.0
V 0.435 0.692 0.848
V 0.916 0.179 0.850
Co 0.413 0.435 0.353
Co 0.072 0.750 0.091
Co 0.152 0.127 0.553
Co 0.911 0.676 0.360
Co 0.570 0.998 0.092
Co 0.411 0.931 0.360
Co 0.072 0.247 0.092
Co 0.650 0.384 0.555
Co 0.912 0.176 0.353
Co 0.573 0.500 0.092
F 0.707 0.830 0.397
F 0.110 0.524 0.318
F 0.834 0.561 0.487
F 0.769 0.849 0.054
F 0.872 0.576 0.130
F 0.532 0.852 0.876
F 0.683 0.674 0.763
F 0.655 0.110 0.964
F 0.494 0.895 0.225
F 0.467 0.204 0.578
F 0.206 0.757 0.395
F 0.062 0.010 0.662
F 0.616 0.607 0.314
F 0.375 0.642 0.133
F 0.269 0.923 0.053
F 0.225 0.768 0.770
F 0.161 0.706 0.965
F 0.022 0.006 0.876
F 0.998 0.783 0.222
F 0.967 0.293 0.579
F 0.718 0.335 0.406
F 0.111 0.024 0.314
F 0.862 0.078 0.483
F 0.761 0.351 0.058
F 0.873 0.084 0.134
F 0.166 0.242 0.764
F 0.705 0.146 0.771
F 0.301 0.524 0.861
F 0.502 0.386 0.230
F 0.335 0.981 0.485
F 0.218 0.250 0.406
F 0.363 0.468 0.483
F 0.607 0.106 0.318
F 0.373 0.149 0.132
F 0.263 0.412 0.057
F 0.795 0.345 0.862
F 0.118 0.207 0.957
F 0.624 0.609 0.957
F 0.002 0.290 0.230
F 0.565 0.440 0.667
V has 6 F at 1.69–2.05 Å; Co has 5 or 6 F at 1.72–2.02 Å.
By those neighbours, no two V share an anion; the Co polyhedra share corners with one another and form sheets. All the bonds between cations and anions together form sheets.

A calculation below may use another cell or other axes, or relax the structure again.

## Magnetism of VCo5F20, polymorph S2

These runs look for the magnetic ground state. They fix a Hubbard U, try several fillings of the open shells, and go on to compare spin orders where there are any to compare.

Starting structure, polymorph S2, as r²SCAN+rVV10 relaxed it
atoms  volume (Å³ an atom)
52     12.961

Our DFT code, linear response in r²SCAN+U, polymorph S2, in a first state, with U in = Co 4.0 eV, cell repeated 1×1×1
Crystal: 52 atoms, lattice volume = 673.973 Å³
Co (atom 42 and its equivalents): n₀ = 6.6427, χ₀ = -0.1660 eV⁻¹, χ = -0.0934 eV⁻¹, U = 4.687 eV
Co (atom 43 and its equivalents): n₀ = 6.6197, χ₀ = -0.1650 eV⁻¹, χ = -0.0932 eV⁻¹, U = 4.667 eV
Co (atom 44 and its equivalents): n₀ = 6.6944, χ₀ = -0.1908 eV⁻¹, χ = -0.0946 eV⁻¹, U = 5.323 eV
Co (atom 45 and its equivalents): n₀ = 6.6170, χ₀ = -0.1687 eV⁻¹, χ = -0.0946 eV⁻¹, U = 4.645 eV
Co (atom 46 and its equivalents): n₀ = 6.6175, χ₀ = -0.1668 eV⁻¹, χ = -0.0940 eV⁻¹, U = 4.639 eV
Co (atom 47 and its equivalents): n₀ = 6.6175, χ₀ = -0.1674 eV⁻¹, χ = -0.0942 eV⁻¹, U = 4.642 eV
Co (atom 48 and its equivalents): n₀ = 6.6213, χ₀ = -0.1636 eV⁻¹, χ = -0.0927 eV⁻¹, U = 4.675 eV
Co (atom 49 and its equivalents): n₀ = 6.6947, χ₀ = -0.1884 eV⁻¹, χ = -0.0946 eV⁻¹, U = 5.258 eV
(the other sites' lines are left out, though they count in each element's mean)

Our DFT code, linear response in r²SCAN+U, polymorph S2, in the lowest state of the search below, with U in = Co 4.79 eV, cell repeated 1×1×1
Crystal: 52 atoms, lattice volume = 673.973 Å³
Co (atom 42 and its equivalents): n₀ = 6.6204, χ₀ = -0.1567 eV⁻¹, χ = -0.0908 eV⁻¹, U = 4.631 eV
Co (atom 43 and its equivalents): n₀ = 6.5966, χ₀ = -0.1554 eV⁻¹, χ = -0.0906 eV⁻¹, U = 4.605 eV
Co (atom 44 and its equivalents): n₀ = 6.6719, χ₀ = -0.1787 eV⁻¹, χ = -0.0923 eV⁻¹, U = 5.240 eV
Co (atom 45 and its equivalents): n₀ = 6.5931, χ₀ = -0.1588 eV⁻¹, χ = -0.0920 eV⁻¹, U = 4.574 eV
Co (atom 46 and its equivalents): n₀ = 6.5939, χ₀ = -0.1573 eV⁻¹, χ = -0.0915 eV⁻¹, U = 4.572 eV
Co (atom 47 and its equivalents): n₀ = 6.5936, χ₀ = -0.1575 eV⁻¹, χ = -0.0915 eV⁻¹, U = 4.573 eV
Co (atom 48 and its equivalents): n₀ = 6.5984, χ₀ = -0.1541 eV⁻¹, χ = -0.0901 eV⁻¹, U = 4.614 eV
Co (atom 49 and its equivalents): n₀ = 6.6720, χ₀ = -0.1795 eV⁻¹, χ = -0.0925 eV⁻¹, U = 5.239 eV
(the other sites' lines are left out, though they count in each element's mean)

U by element, polymorph S2. The U used comes from the state before the last search, as the mean over that element's sites, and the last column is how far it moves when recalculated in that search's lowest state
element  U used (eV)  from             change (eV)
Co       4.79         linear response  -0.06

Occupation-matrix control in r²SCAN+U, polymorph S2, Co with 6 electrons: 9 of 9 starts converged (the shell has 5 high-spin fillings), and the lowest 9 are listed
start                         above lowest (eV an ion)  gap (eV)  moments (μB)
↑ z2 xz yz x2-y2 xy, ↓ xy     0.0000                    2.54      F |m| 0.00 to 0.31 Co |m| 3.02 to 3.23
↑ z2 xz yz x2-y2 xy, ↓ yz     0.0000                    2.54      F |m| 0.00 to 0.31 Co |m| 3.02 to 3.23
↑ z2 xz yz x2-y2 xy, ↓ xz     0.0000                    2.54      F |m| 0.00 to 0.31 Co |m| 3.02 to 3.23
↑ z2 xz yz x2-y2 xy, ↓ x2-y2  0.0000                    2.54      F |m| 0.00 to 0.31 Co |m| 3.02 to 3.23
↑ z2 xz yz x2-y2 xy, ↓ z2     0.0000                    2.54      F |m| 0.00 to 0.31 Co |m| 3.02 to 3.23
↑ yz x2-y2 xy, ↓ yz x2-y2 xy  0.6487                    2.47      Co |m| 0.00 to 0.05
↑ xz yz x2-y2 xy, ↓ yz xy     0.6845                    0.50      F |m| 0.00 to 0.17 Co |m| 1.87 to 1.97
↑ xz yz x2-y2 xy, ↓ xz xy     0.6893                    0.50      F |m| 0.00 to 0.17 Co |m| 1.87 to 1.97
↑ xz yz xy, ↓ xz yz xy        1.0628                    1.66      Co |m| 0.00 to 0.00

The routes to the ground state at that U, polymorph S2. Each is named for its start, which the run is free to leave. The fillings tried have the nominal charge's count of electrons, or one within an electron of it. Where none of them beat the state that the search began with, an element's lowest filling is that state's
route                          E (eV)         gap (eV)  moments (μB)
lowest of all                  -89528.75106   3.012     F |m| 0.00 to 0.30 Co |m| 3.01 to 3.20
each element's lowest filling  -89528.12188   2.542     F |m| 0.00 to 0.31 Co |m| 3.02 to 3.23
Our code's search              -89528.75106   3.012     F |m| 0.00 to 0.30 Co |m| 3.01 to 3.20
U-ramping                      not converged            none

Unlike fillings after relaxation of the cell and atoms in r²SCAN+U+D4, polymorph S2. The spin orders are calculated on filling 1
state      atoms  volume (Å³ an atom)  space group  E (eV)        gap (eV)  moments (μB)
filling 1  52     13.318               P1           -89530.52862  2.476     F |m| 0.00 to 0.31 Co |m| 3.03 to 3.22
filling 2  52     12.246               P1           -89525.42129  2.309     Co |m| 0.01 to 0.04

The same in HSE06+D4, polymorph S2
state      E (eV)        gap (eV)  moments (μB)
filling 1  -89397.65479  2.598     F |m| 0.00 to 0.33 Co |m| 1.77 to 3.20
filling 2  -89393.61716  3.209     Co |m| 0.00 to 0.02

The primitive cell to which the supercells and wavevectors below refer, and its spins, polymorph S2
a =   5.3327   0.0012   0.0021  (Å; length 5.333)
b =   0.0046   9.6142  -0.0479  (Å; length 9.614)
c =   1.4888   2.3787  13.4966  (Å; length 13.785)
element  fractional position   moment (μB)
Co       0.4179 0.4354 0.3534  +3.18
Co       0.0713 0.7492 0.0937  +3.21
Co       0.1603 0.1288 0.5498  +3.03
Co       0.9150 0.6777 0.3605  +3.22
Co       0.5693 0.9998 0.0920  +3.21
Co       0.4164 0.9319 0.3568  +3.21
Co       0.0672 0.2479 0.0908  +3.20
Co       0.6586 0.3867 0.5537  +3.03
Co       0.9170 0.1770 0.3506  +3.18
Co       0.5689 0.4999 0.0934  +3.20

Collinear spin orders in r²SCAN+U, polymorph S2: the lowest 14 of 32, each against parallel spins in its own supercell (rows of the matrix on the primitive cell)
supercell    spins                 above parallel (meV a primitive cell)  gap (eV)
100/010/001  uuddduuudd            -722.404                               3.11
100/010/001  uuudduuddd            -668.436                               3.06
100/010/001  uuddduuuud            -638.137                               3.08
100/010/001  uddduududu            -599.623                               3.06
100/010/001  ududuudddu            -544.156                               3.00
100/010/001  uduuududdd            -518.478                               2.96
100/010/001  ududduuddd            -513.186                               2.84
100/010/001  ududdudddu            -454.529                               2.85
200/010/001  uddududdddduuuudduuu  -453.890                               2.80
200/010/001  udddduuduuduuuuddudd  -445.504                               2.89
100/010/001  uuududduud            -433.680                               2.81
200/010/001  uuduuudududduddddduu  -432.747                               2.92
100/010/001  udduuduudd            -429.252                               2.90
100/010/001  uuddudddud            -404.172                               2.75

The order that is called the lowest from here on, polymorph S2
uuddduuudd in 100/010/001

Heisenberg fit, E = −Σ J s·s′ over pairs of unit spins within 8.25 Å, polymorph S2: 32 orders, rms energy 419.435 meV, rms miss of an order that is left out 24.409 meV
pair   distance (Å)  pairs a cell  J (meV)         error (meV)
Co–Co  3.13–3.14     2             -6.630          2.414
Co–Co  3.53–3.68     24            -14.589         0.387
Co–Co  3.80–3.86     2             -3.065          2.385
Co–Co  4.61–4.80     7             -1.117          1.264
Co–Co  4.81–4.93     11            0.466           0.886
Co–Co  5.20–5.37     18            -0.512          0.484
Co–Co  5.51–5.70     7             not determined
Co–Co  5.74–5.86     2             not determined
Co–Co  5.96–6.09     11            not determined
Co–Co  6.31–6.33     2             not determined
Co–Co  6.58–6.77     8             not determined
Co–Co  6.80–6.86     4             not determined
Co–Co  7.15–7.31     18            not determined
Co–Co  7.38–7.49     6             not determined
Co–Co  7.60–7.80     39            not determined
Co–Co  7.82–7.97     7             not determined
Co–Co  8.21–8.22     2             not determined

Our DFT code, HSE06, polymorph S2, the lowest order, run in supercell 100/010/001
Crystal: 52 atoms, lattice volume = 692.541 Å³
Magnetization: 0.0000 μB (238.0000 up, 238.0000 down)
Absolute magnetization: 37.7254 μB (∫|ρ↑−ρ↓|, with the PAW one-centre terms)
E sigma→0 (E₀):  -89395.921191 eV

Our DFT code, HSE06, polymorph S2, a rival (uuudduuddd in 100/010/001), run in supercell 100/010/001
Crystal: 52 atoms, lattice volume = 692.541 Å³
Magnetization: 0.0000 μB (238.0000 up, 238.0000 down)
Absolute magnetization: 37.7315 μB (∫|ρ↑−ρ↓|, with the PAW one-centre terms)
E sigma→0 (E₀):  -89395.863430 eV

That rival above the lowest order, polymorph S2. It is the closest among the orders that fit one supercell with the lowest, kept their moments before the hybrid and differ from it in the fitted pairs' alignments. The hybrid's difference is rounded to a hundredth of a meV
functional  meV a primitive cell
r²SCAN+U    53.967
HSE06       57.760

Classical Monte Carlo on the fitted couplings, without anisotropy, polymorph S2. Those that aren't determined keep the damped fit's own values. The order parameter m is the root of the spins' share in their strongest wavevector, and the other columns are the largest cell's. χ is from the net moment's mean square with nothing subtracted, so in a cell with a net moment it grows with the cell
T (K)  m, 480 spins  m, 1280 spins  m, 2880 spins  C (k_B a spin)  χ (μB/T a spin)  net moment / saturation  wavevector
7.26   0.816         0.724          0.862          0.95            0.00301          0.002                    0 0 0.5
9.63   0.768         0.687          0.860          1.09            0.00259          0.002                    0 0 0.5
11.9   0.821         0.666          0.852          0.73            0.00311          0.002                    0 0 0.5
15.8   0.915         0.852          0.618          1.09            0.00357          0.003                    0 0 0.5
20     0.821         0.783          0.743          1.00            0.00324          0.003                    0 0 0.25
25.9   0.824         0.734          0.789          1.07            0.00275          0.003                    0 0 0.25
34.4   0.818         0.673          0.666          1.27            0.00291          0.004                    0 0 0
45.7   0.796         0.694          0.721          1.04            0.00315          0.004                    0 0 0.25
56.5   0.790         0.664          0.716          1.02            0.00308          0.005                    0 0 0.5
75     0.721         0.601          0.629          1.31            0.00335          0.006                    0 0 0.5
92.7   0.652         0.608          0.555          1.38            0.00315          0.006                    0 0 0.5
123    0.597         0.513          0.473          1.13            0.00343          0.007                    0 0 0.25
152    0.476         0.398          0.347          1.53            0.00385          0.009                    0 0 0.25
202    0.284         0.205          0.148          0.91            0.00409          0.010                    0 0 0.25
268    0.253         0.165          0.114          0.45            0.00355          0.011                    0 0 0.25
331    0.244         0.157          0.108          0.25            0.00322          0.012                    0 0.167 0.25

Peaks in that Monte Carlo, polymorph S2
spins  peak of m's variance (K)  maximum of smoothed C (K)  its height (k_B a spin)
480    22.47                     152                        1.55
1280   21.87                     163                        1.63
2880   24.07                     152                        1.48
peak of m's variance for 8 sets of couplings drawn from the fit's errors, each cooled through half as many temperatures, 480 spins (K): 21.72, 36.84, 35.21, 75.82, 72.38, 22.82, 34.7, 22.7
their standard deviation (K): 21.78
m at the lowest temperature (2 K), from the smallest cell to the largest: 0.842, 0.718, 0.903
the largest cell's strongest wavevector at the 21 temperatures below the peak: 0 0 0.5 at 17; 0 0 0.25 at 3; 0 0 0 at 1
its highest m there: 0.903
m stays large well above the peak of its variance, so that peak may lie below the temperature at which the order is lost
changes of that wavevector where m > 0.7: 19.55–20.0 K, [0.0, 0.0, 0.5] to [0.0, 0.0, 0.25]

The lowest order after its own relaxation in r²SCAN+U+D4, polymorph S2
state         atoms  volume (Å³ an atom)  space group  E (eV)        gap (eV)  moments (μB)
lowest order  52     13.366               P1           -89531.28023  3.14      F |m| 0.00 to 0.30 Co |m| 3.01 to 3.18



Our DFT code, the lowest of the runs with spin–orbit coupling, polymorph S2. Fully relativistic potentials give this energy a zero of its own.
r²SCAN+U gives a shell that isn't half full too little orbital moment, in an f shell by several times, so its orbital and total moments here are unreliable
Magnetization: |M| = 0.0017 μB,  M = (+0.0009, -0.0001, -0.0015) μB
E sigma→0 (E₀):  -89511.680579 eV
--- Hubbard shell moments (per corrected site; Tr N in electrons; μ in μ_B) ---
  shell 0 (Co): Tr N=6.6241  μ_S=(+3.3164, -0.0000, -0.0002)  μ_L=(+0.0643, +0.0005, -0.0026)  μ=(+3.3807, +0.0005, -0.0029)
  shell 1 (Co): Tr N=6.6069  μ_S=(+3.3245, -0.0002, -0.0004)  μ_L=(+0.0665, -0.0050, -0.0072)  μ=(+3.3910, -0.0051, -0.0076)
  shell 2 (Co): Tr N=6.6774  μ_S=(-3.2634, +0.0000, +0.0001)  μ_L=(-0.0615, -0.0014, +0.0028)  μ=(-3.3249, -0.0014, +0.0029)
  shell 3 (Co): Tr N=6.6049  μ_S=(-3.3279, -0.0003, +0.0000)  μ_L=(-0.0736, -0.0036, +0.0083)  μ=(-3.4014, -0.0039, +0.0083)
  shell 4 (Co): Tr N=6.6032  μ_S=(-3.3289, +0.0003, +0.0001)  μ_L=(-0.0702, +0.0031, +0.0048)  μ=(-3.3991, +0.0034, +0.0050)
  (the other shells' lines are left out)

Our DFT code, high-frequency dielectric tensor by linear response in HSE06, polymorph S2, and the hybrid's share of exact exchange
  2.573   -0.010   -0.039
 -0.010    2.569    0.015
 -0.039    0.015    2.513
3 / trace = 3 / 7.655 = 0.392

On the structure relaxed in r2SCAN+EpsX+D4, polymorph S2 (52 atoms, P1, 13.114 Å³ an atom). The gaps are between the points of a coarse k-mesh, and so are upper limits
method and order                E (eV)        gap (eV)  net moment (μB)  moments (μB)
r2SCAN+EpsX+D4, lowest order    -89491.39999  7.469     0.0              F |m| 0.00 to 0.28 Co |m| 3.13 to 3.32
r2SCAN+EpsX+D4, parallel spins  -89490.83422  7.075     40.0             F |m| 0.00 to 0.28 Co |m| 3.14 to 3.35
HSE06+D4, lowest order          -89400.40048  3.627     0.0              F |m| 0.00 to 0.32 Co |m| 2.98 to 3.17

The lowest order's own cell after that relaxation, and its moments over 0.3 μB, polymorph S2
a =   5.2811   0.0016   0.0161  (Å; length 5.281)
b =   0.0052   9.5987  -0.0406  (Å; length 9.599)
c =   1.5100   2.3849  13.4474  (Å; length 13.740)
element  fractional position   moment (μB)
Co       0.4240 0.4340 0.3523  +3.30
Co       0.0694 0.7484 0.0941  +3.32
Co       0.1634 0.1278 0.5494  -3.13
Co       0.9178 0.6773 0.3600  -3.32
Co       0.5689 0.9990 0.0933  -3.31
Co       0.4173 0.9322 0.3574  +3.32
Co       0.0650 0.2480 0.0901  +3.31
Co       0.6613 0.3892 0.5544  +3.13
Co       0.9220 0.1791 0.3497  -3.30
Co       0.5652 0.4988 0.0920  -3.31

### Limits

An order is the lowest only among the collinear ones that were tried, and on the one state of the open shells that they started from. Any temperature is for classical spins with fitted couplings. For an open f shell that isn't half filled, those leave out the shell's large anisotropy, and the temperature is no prediction.

## Charges and bonding of VCo5F20 in polymorph S2

It is one ordered structure, in space group P1.

Bader's analysis divides space at the surfaces across which the electron density has no gradient, so that each nucleus has a basin. The basins were found in the density of all electrons, rebuilt from the projector-augmented waves, with the weights of Yu and Trinkle in critic2. The smooth valence density was then added up in them, since a grid can't resolve the cusps at the nuclei.

The cell has 52 atoms, and these vectors in Å, which fix the axes x, y and z and all fractional coordinates: a₁ = (5.2974, 0.0000, 0.0000); a₂ = (0.0024, 9.5481, 0.0000); a₃ = (1.4732, 2.4283, 13.3250). The density is that of r²SCAN+rVV10 in VASP at 600 eV, on a 3×2×2 mesh of k-points, and is tabulated on a grid of 90×160×240 points. A Hubbard U − J of 3.3 eV on the d shell of Co is added, as calculated in VASP for this composition, chosen within the range tried to match HSE06's moment, and the structure is kept as it was relaxed, without a U and with the relaxation's own spins. The spins are in the lowest collinear order that was found for a cell of 52 atoms, with opposed sublattices.

```
       N       E                     dE             d eps       ncg     rms          rms(c)
DAV:   1     0.174625121028E+05    0.17463E+05   -0.19905E+05 13245   0.391E+03
DAV:   2     0.625857853604E+04   -0.11204E+05   -0.10216E+05 11680   0.166E+03
DAV:   3     0.144809140588E+04   -0.48105E+04   -0.45338E+04 16095   0.107E+03
DAV:   4     0.579010352910E+02   -0.13902E+04   -0.12501E+04 17890   0.723E+02
DAV:   5    -0.385238497136E+03   -0.44314E+03   -0.37957E+03 18080   0.558E+02
DAV:   6    -0.574832210363E+03   -0.18959E+03   -0.17665E+03 18240   0.350E+02    0.671E+01
DAV:   7    -0.392151473992E+03    0.18268E+03   -0.10015E+03 17580   0.359E+02    0.506E+01
DAV:   8    -0.397318075229E+03   -0.51666E+01   -0.31733E+02 18120   0.233E+02    0.539E+01
DAV:   9    -0.389001332123E+03    0.83167E+01   -0.10294E+02 18060   0.153E+02    0.437E+01
DAV:  10    -0.387165364916E+03    0.18360E+01   -0.56031E+01 17585   0.112E+02    0.398E+01
DAV:  11    -0.387859688980E+03   -0.69432E+00   -0.33195E+01 17550   0.106E+02    0.401E+01
DAV:  12    -0.386681595679E+03    0.11781E+01   -0.21147E+01 17490   0.710E+01    0.266E+01
DAV:  13    -0.386970850144E+03   -0.28925E+00   -0.84398E+00 17610   0.388E+01    0.232E+01
DAV:  14    -0.387946807352E+03   -0.97596E+00   -0.14444E+00 17790   0.256E+01    0.174E+01
DAV:  15    -0.390357303215E+03   -0.24105E+01   -0.15323E+01 15940   0.527E+01    0.107E+01
DAV:  16    -0.391444962778E+03   -0.10877E+01   -0.24652E+00 17640   0.376E+01    0.612E+00
DAV:  17    -0.391644890317E+03   -0.19993E+00   -0.10463E+00 17980   0.230E+01    0.392E+00
DAV:  18    -0.391757168874E+03   -0.11228E+00   -0.38684E-01 17530   0.195E+01    0.218E+00
DAV:  19    -0.391791456544E+03   -0.34288E-01   -0.23749E-01 18200   0.881E+00    0.158E+00
DAV:  20    -0.391797184847E+03   -0.57283E-02   -0.66355E-02 17460   0.633E+00    0.106E+00
DAV:  21    -0.391798239928E+03   -0.10551E-02   -0.36165E-02 17830   0.467E+00    0.631E-01
DAV:  22    -0.391798967467E+03   -0.72754E-03   -0.18402E-02 17580   0.395E+00    0.442E-01
DAV:  23    -0.391802421145E+03   -0.34537E-02   -0.11855E-02 18240   0.201E+00    0.341E-01
DAV:  24    -0.391804807796E+03   -0.23867E-02   -0.59645E-03 18140   0.183E+00    0.258E-01
DAV:  25    -0.391806590106E+03   -0.17823E-02   -0.34451E-03 18200   0.109E+00    0.229E-01
DAV:  26    -0.391808898628E+03   -0.23085E-02   -0.30643E-03 18090   0.135E+00    0.216E-01
DAV:  27    -0.391810558809E+03   -0.16602E-02   -0.24391E-03 18180   0.890E-01    0.204E-01
DAV:  28    -0.391813224053E+03   -0.26652E-02   -0.30937E-03 16710   0.155E+00    0.188E-01
DAV:  29    -0.391815788837E+03   -0.25648E-02   -0.40191E-03 17930   0.152E+00    0.177E-01
DAV:  30    -0.391818689470E+03   -0.29006E-02   -0.44819E-03 17080   0.179E+00    0.170E-01
DAV:  31    -0.391822304091E+03   -0.36146E-02   -0.78720E-03 18130   0.241E+00    0.164E-01
DAV:  32    -0.391825411187E+03   -0.31071E-02   -0.74217E-03 17850   0.209E+00    0.153E-01
DAV:  33    -0.391829003786E+03   -0.35926E-02   -0.96241E-03 17930   0.279E+00    0.147E-01
DAV:  34    -0.391831837923E+03   -0.28341E-02   -0.87795E-03 18210   0.192E+00    0.133E-01
DAV:  35    -0.391833499822E+03   -0.16619E-02   -0.32687E-03 16210   0.112E+00    0.121E-01
DAV:  36    -0.391836125487E+03   -0.26257E-02   -0.59100E-03 17340   0.227E+00    0.127E-01
DAV:  37    -0.391837985912E+03   -0.18604E-02   -0.45201E-03 17660   0.145E+00    0.124E-01
DAV:  38    -0.391839154827E+03   -0.11689E-02   -0.19884E-03 16270   0.794E-01    0.116E-01
DAV:  39    -0.391840536745E+03   -0.13819E-02   -0.17659E-03 14850   0.115E+00    0.121E-01
DAV:  40    -0.391840968433E+03   -0.43169E-03   -0.10178E-03 16290   0.326E-01    0.115E-01
DAV:  41    -0.391842018641E+03   -0.10502E-02   -0.81195E-04 12090   0.865E-01    0.120E-01
DAV:  42    -0.391844888693E+03   -0.28701E-02   -0.69067E-03 17600   0.273E+00    0.161E-01
DAV:  43    -0.391844585383E+03    0.30331E-03   -0.22165E-03 17360   0.824E-01    0.137E-01
DAV:  44    -0.391844627215E+03   -0.41832E-04   -0.33647E-04 12360   0.171E-01    0.138E-01
DAV:  45    -0.391844433719E+03    0.19350E-03   -0.71001E-05  7800   0.186E-01    0.136E-01
DAV:  46    -0.391844471771E+03   -0.38052E-04   -0.26380E-05  6840   0.564E-02    0.136E-01
DAV:  47    -0.391845646411E+03   -0.11746E-02   -0.66992E-04 11620   0.960E-01    0.145E-01
DAV:  48    -0.391847807926E+03   -0.21615E-02   -0.50984E-03 17680   0.204E+00    0.225E-01
DAV:  49    -0.391848404216E+03   -0.59629E-03   -0.22924E-03 17780   0.390E-01    0.226E-01
DAV:  50    -0.391850304604E+03   -0.19004E-02   -0.34881E-03 16710   0.210E+00    0.252E-01
DAV:  51    -0.391851086494E+03   -0.78189E-03   -0.18937E-03 17450   0.640E-01    0.233E-01
DAV:  52    -0.391851483572E+03   -0.39708E-03   -0.78698E-04 15990   0.394E-01    0.255E-01
DAV:  53    -0.391851910298E+03   -0.42673E-03   -0.23600E-04 10610   0.382E-01    0.256E-01
DAV:  54    -0.391852120584E+03   -0.21029E-03   -0.27416E-04 10440   0.415E-01    0.255E-01
DAV:  55    -0.391852426415E+03   -0.30583E-03   -0.20502E-04 10530   0.373E-01    0.260E-01
DAV:  56    -0.391852277657E+03    0.14876E-03   -0.47029E-04 12920   0.371E-01    0.260E-01
DAV:  57    -0.391852206549E+03    0.71108E-04   -0.16373E-04  9450   0.150E-01    0.262E-01
DAV:  58    -0.391851875154E+03    0.33139E-03   -0.61007E-05  8460   0.296E-01    0.258E-01
DAV:  59    -0.391851907540E+03   -0.32386E-04   -0.27326E-05  6420   0.136E-01    0.255E-01
DAV:  60    -0.391852011390E+03   -0.10385E-03   -0.97528E-06  5710   0.106E-01    0.253E-01
DAV:  61    -0.391851930589E+03    0.80800E-04   -0.10854E-05  5630   0.855E-02    0.246E-01
DAV:  62    -0.391852190080E+03   -0.25949E-03   -0.90002E-05  8790   0.351E-01    0.235E-01
DAV:  63    -0.391852192118E+03   -0.20381E-05   -0.21787E-05  6460   0.779E-02
   1 F= -.39185219E+03 E0= -.39185219E+03  d E =-.159867E-51  mag=    -0.0001
```

This is critic2's table, with the atoms in order of atomic number. Volumes are in bohr³, each of 0.14818 Å³. The last column has the valence electrons in each basin, and the columns cp, ncp and mult, which label the sites, aren't used. Nor are Pop and Lap, the sums of the whole density and its Laplacian, which the cusps spoil.

```
* Integrated atomic properties
# Integrable properties 1 to 4
# Id   cp   ncp   Name  Z   mult     Volume            Pop             Lap          electrons
  1    1    1      F    9   --   1.10238472E+02  9.69369419E+00 -6.70034065E-01  7.69487525E+00
  2    2    2      F    9   --   8.35134624E+01  9.70900551E+00 -4.81945759E-01  7.69554339E+00
  3    3    3      F    9   --   1.24611069E+02  9.72329821E+00 -5.95940748E-02  7.69349231E+00
  4    4    4      F    9   --   8.57559313E+01  9.71833943E+00  1.26393046E-01  7.67825388E+00
  5    5    5      F    9   --   8.42063491E+01  9.66554459E+00  8.76866362E-02  7.69473702E+00
  6    6    6      F    9   --   1.09044564E+02  9.48466730E+00  1.96761822E-01  7.49912560E+00
  7    7    7      F    9   --   1.55148175E+02  9.44145983E+00 -9.42871446E-02  7.44669075E+00
  8    8    8      F    9   --   8.77653948E+01  9.67177032E+00 -6.21731659E-02  7.67969714E+00
  9    9    9      F    9   --   8.46926811E+01  9.67966346E+00 -6.02797599E-01  7.68568316E+00
  10   10   10     F    9   --   9.97813213E+01  9.69360613E+00  2.57701321E-02  7.70186213E+00
  11   11   11     F    9   --   1.08838341E+02  9.67127412E+00 -1.95644797E-01  7.68022361E+00
  12   12   12     F    9   --   1.39032863E+02  9.51428478E+00  1.34683928E-03  7.54935515E+00
  13   13   13     F    9   --   8.34949915E+01  9.66385490E+00  3.13056144E-01  7.68637133E+00
  14   14   14     F    9   --   8.36726771E+01  9.68233839E+00 -1.22134769E-01  7.67812177E+00
  15   15   15     F    9   --   8.58760549E+01  9.68780691E+00 -1.31391814E-02  7.68837209E+00
  16   16   16     F    9   --   1.44551513E+02  9.49222663E+00 -7.12682508E-02  7.45536938E+00
  17   17   17     F    9   --   8.93239248E+01  9.64759234E+00 -3.13438743E-01  7.67562231E+00
  18   18   18     F    9   --   1.01413879E+02  9.60980474E+00  9.82501345E-02  7.49769124E+00
  19   19   19     F    9   --   8.48394917E+01  9.66597989E+00 -3.03790985E-01  7.68048127E+00
  20   20   20     F    9   --   9.64952720E+01  9.81504716E+00  1.76725981E-01  7.70522779E+00
  21   21   21     F    9   --   7.68522721E+01  9.70060219E+00  3.69337395E-01  7.74800511E+00
  22   22   22     F    9   --   8.36205889E+01  9.75903234E+00  6.60224399E-01  7.69807485E+00
  23   23   23     F    9   --   1.01606352E+02  9.62628613E+00 -9.73406489E-02  7.66434139E+00
  24   24   24     F    9   --   8.62636145E+01  9.65436760E+00 -2.41379838E-01  7.67049402E+00
  25   25   25     F    9   --   8.32057662E+01  9.63488310E+00 -2.15916969E-02  7.67709584E+00
  26   26   26     F    9   --   1.10345365E+02  9.45698376E+00  6.76225575E-04  7.46449535E+00
  27   27   27     F    9   --   1.09607195E+02  9.43253994E+00 -1.34062570E-01  7.46810242E+00
  28   28   28     F    9   --   1.16894170E+02  9.52162721E+00  1.65526950E-01  7.49383713E+00
  29   29   29     F    9   --   8.37306563E+01  9.68319196E+00 -1.19539182E-01  7.67742491E+00
  30   30   30     F    9   --   1.24989688E+02  9.67976011E+00  8.56140150E-02  7.67771214E+00
  31   31   31     F    9   --   7.64578877E+01  9.72383984E+00  6.90636969E-01  7.74584594E+00
  32   32   32     F    9   --   1.01480220E+02  9.69338078E+00  5.10540085E-01  7.66414409E+00
  33   33   33     F    9   --   8.31777878E+01  9.67794258E+00 -6.36160260E-01  7.69630846E+00
  34   34   34     F    9   --   8.36087988E+01  9.65325749E+00  1.85306275E-01  7.68365136E+00
  35   35   35     F    9   --   8.67557317E+01  9.67117548E+00 -1.62167714E-01  7.66949441E+00
  36   36   36     F    9   --   1.13960351E+02  9.49675259E+00  1.12737581E-01  7.50050986E+00
  37   37   37     F    9   --   9.23138790E+01  9.66285672E+00 -2.83575883E-01  7.67878588E+00
  38   38   38     F    9   --   9.17054112E+01  9.65555787E+00 -5.14234078E-02  7.67265127E+00
  39   39   39     F    9   --   8.38933376E+01  9.66184632E+00  2.66165711E-01  7.67974170E+00
  40   40   40     F    9   --   1.47049941E+02  9.54363414E+00  6.21794642E-02  7.55071190E+00
  41   41   41     V    23  --   4.07624270E+01  2.02005473E+01 -3.42672630E-01  1.04192982E+01
  42   42   42     V    23  --   4.01560845E+01  1.98870649E+01 -8.46602641E-02  1.04134813E+01
  43   43   43     Co   27  --   4.81074535E+01  2.43348797E+01 -3.66546037E-01  1.49682980E+01
  44   44   44     Co   27  --   4.78828542E+01  2.47232094E+01  5.91668740E-01  1.49426249E+01
  45   45   45     Co   27  --   5.09342789E+01  2.42666268E+01  3.49483612E-03  1.50091444E+01
  46   46   46     Co   27  --   4.81697628E+01  2.45134107E+01 -2.36008462E-02  1.49435185E+01
  47   47   47     Co   27  --   4.77730609E+01  2.45722644E+01  7.56131427E-02  1.49405205E+01
  48   48   48     Co   27  --   4.81079065E+01  2.54571184E+01  5.17898235E-01  1.49435204E+01
  49   49   49     Co   27  --   4.82690352E+01  2.39329698E+01  1.06094431E-01  1.49450185E+01
  50   50   50     Co   27  --   5.13375190E+01  2.39086761E+01  1.88161797E-01  1.50093241E+01
  51   51   51     Co   27  --   4.82054554E+01  2.53556221E+01 -6.52058979E-02  1.49710420E+01
  52   52   52     Co   27  --   4.81070716E+01  2.49471449E+01 -1.17847750E-02  1.49459563E+01
  53    --   --    ??   --  --   2.62585984E-01  1.51812943E-05  1.17815746E-02  1.46190130E-05
  54    --   --    ??   --  --   3.01513652E-01  1.53732000E-05  2.31162568E-03  1.49476634E-05
------------------------------------------------------------------------------------------------
  Sum                            4.54819245E+03  6.71620342E+02 -4.01151421E-12  4.76000001E+02
```

critic2 took 13.4 s, reading the grids included, with 16 threads (Intel(R) Xeon(R) Processor).

The basins hold 476.000 of the cell's 476 valence electrons, and fill 673.97 of its 673.97 Å³. An atom's charge is the valence count that the calculation gives it, less the electrons N in its basin. Its radius is that of a sphere of the basin's volume.

The moments are sums of VASP's spin density in soft-edged spheres round the atoms, as large as can be without overlapping (radii F 0.77 Å, Co 0.78 Å). They miss the spin between the spheres, so they can lie below VASP's projected moments.

| Site | Atoms | Fractional position | Valence | N | Charge (e) | Volume (Å³) | Radius (Å) | Moment in a sphere (μB) |
| --- | --- | --- | --- | --- | --- | --- | --- | --- |
| V1 | 1 | 0.435 0.692 0.848 | 13 | 10.419 | +2.581 | 6.04 | 1.13 | 0.00 |
| V2 | 1 | 0.916 0.179 0.850 | 13 | 10.414 | +2.586 | 5.95 | 1.12 | 0.00 |
| Co1 | 1 | 0.413 0.435 0.353 | 17 | 14.968 | +2.032 | 7.13 | 1.19 | +3.08 |
| Co2 | 1 | 0.072 0.750 0.091 | 17 | 14.943 | +2.057 | 7.10 | 1.19 | +3.09 |
| Co3 | 1 | 0.152 0.127 0.553 | 17 | 15.009 | +1.991 | 7.55 | 1.22 | -3.03 |
| Co4 | 1 | 0.911 0.676 0.360 | 17 | 14.944 | +2.056 | 7.14 | 1.19 | -3.09 |
| Co5 | 1 | 0.570 0.998 0.092 | 17 | 14.941 | +2.059 | 7.08 | 1.19 | -3.10 |
| Co6 | 1 | 0.411 0.931 0.360 | 17 | 14.944 | +2.056 | 7.13 | 1.19 | +3.09 |
| Co7 | 1 | 0.072 0.247 0.092 | 17 | 14.945 | +2.055 | 7.15 | 1.20 | +3.09 |
| Co8 | 1 | 0.650 0.384 0.555 | 17 | 15.009 | +1.991 | 7.61 | 1.22 | +3.03 |
| Co9 | 1 | 0.912 0.176 0.353 | 17 | 14.971 | +2.029 | 7.14 | 1.19 | -3.08 |
| Co10 | 1 | 0.573 0.500 0.092 | 17 | 14.946 | +2.054 | 7.13 | 1.19 | -3.09 |
| F1 | 1 | 0.707 0.830 0.397 | 7 | 7.695 | -0.695 | 16.34 | 1.57 | 0.00 |
| F2 | 1 | 0.110 0.524 0.318 | 7 | 7.696 | -0.696 | 12.38 | 1.43 | +0.02 |
| F3 | 1 | 0.834 0.561 0.487 | 7 | 7.694 | -0.694 | 18.47 | 1.64 | -0.04 |
| F4 | 1 | 0.769 0.849 0.054 | 7 | 7.678 | -0.678 | 12.71 | 1.45 | -0.04 |
| F5 | 1 | 0.872 0.576 0.130 | 7 | 7.695 | -0.695 | 12.48 | 1.44 | -0.01 |
| F6 | 1 | 0.532 0.852 0.876 | 7 | 7.499 | -0.499 | 16.16 | 1.57 | 0.00 |
| F7 | 1 | 0.683 0.674 0.763 | 7 | 7.447 | -0.447 | 22.99 | 1.76 | 0.00 |
| F8 | 1 | 0.655 0.110 0.964 | 7 | 7.680 | -0.680 | 13.01 | 1.46 | -0.08 |
| F9 | 1 | 0.494 0.895 0.225 | 7 | 7.686 | -0.686 | 12.55 | 1.44 | +0.02 |
| F10 | 1 | 0.467 0.204 0.578 | 7 | 7.702 | -0.702 | 14.79 | 1.52 | -0.01 |
| F11 | 1 | 0.206 0.757 0.395 | 7 | 7.680 | -0.680 | 16.13 | 1.57 | -0.05 |
| F12 | 1 | 0.062 0.010 0.662 | 7 | 7.549 | -0.549 | 20.60 | 1.70 | -0.31 |
| F13 | 1 | 0.616 0.607 0.314 | 7 | 7.686 | -0.686 | 12.37 | 1.43 | -0.02 |
| F14 | 1 | 0.375 0.642 0.133 | 7 | 7.678 | -0.678 | 12.40 | 1.44 | -0.08 |
| F15 | 1 | 0.269 0.923 0.053 | 7 | 7.688 | -0.688 | 12.73 | 1.45 | -0.01 |
| F16 | 1 | 0.225 0.768 0.770 | 7 | 7.455 | -0.455 | 21.42 | 1.72 | 0.00 |
| F17 | 1 | 0.161 0.706 0.965 | 7 | 7.676 | -0.676 | 13.24 | 1.47 | +0.12 |
| F18 | 1 | 0.022 0.006 0.876 | 7 | 7.498 | -0.498 | 15.03 | 1.53 | 0.00 |
| F19 | 1 | 0.998 0.783 0.222 | 7 | 7.681 | -0.681 | 12.57 | 1.44 | +0.07 |
| F20 | 1 | 0.967 0.293 0.579 | 7 | 7.705 | -0.705 | 14.30 | 1.51 | 0.00 |
| F21 | 1 | 0.718 0.335 0.406 | 7 | 7.748 | -0.748 | 11.39 | 1.40 | +0.03 |
| F22 | 1 | 0.111 0.024 0.314 | 7 | 7.698 | -0.698 | 12.39 | 1.44 | -0.02 |
| F23 | 1 | 0.862 0.078 0.483 | 7 | 7.664 | -0.664 | 15.06 | 1.53 | -0.20 |
| F24 | 1 | 0.761 0.351 0.058 | 7 | 7.670 | -0.670 | 12.78 | 1.45 | -0.08 |
| F25 | 1 | 0.873 0.084 0.134 | 7 | 7.677 | -0.677 | 12.33 | 1.43 | +0.08 |
| F26 | 1 | 0.166 0.242 0.764 | 7 | 7.465 | -0.465 | 16.35 | 1.57 | 0.00 |
| F27 | 1 | 0.705 0.146 0.771 | 7 | 7.468 | -0.468 | 16.24 | 1.57 | 0.00 |
| F28 | 1 | 0.301 0.524 0.861 | 7 | 7.494 | -0.494 | 17.32 | 1.61 | 0.00 |
| F29 | 1 | 0.502 0.386 0.230 | 7 | 7.677 | -0.677 | 12.41 | 1.44 | +0.08 |
| F30 | 1 | 0.335 0.981 0.485 | 7 | 7.678 | -0.678 | 18.52 | 1.64 | +0.09 |
| F31 | 1 | 0.218 0.250 0.406 | 7 | 7.746 | -0.746 | 11.33 | 1.39 | -0.03 |
| F32 | 1 | 0.363 0.468 0.483 | 7 | 7.664 | -0.664 | 15.04 | 1.53 | +0.20 |
| F33 | 1 | 0.607 0.106 0.318 | 7 | 7.696 | -0.696 | 12.33 | 1.43 | -0.02 |
| F34 | 1 | 0.373 0.149 0.132 | 7 | 7.684 | -0.684 | 12.39 | 1.44 | -0.03 |
| F35 | 1 | 0.263 0.412 0.057 | 7 | 7.670 | -0.670 | 12.86 | 1.45 | +0.08 |
| F36 | 1 | 0.795 0.345 0.862 | 7 | 7.500 | -0.500 | 16.89 | 1.59 | 0.00 |
| F37 | 1 | 0.118 0.207 0.957 | 7 | 7.679 | -0.679 | 13.68 | 1.48 | +0.07 |
| F38 | 1 | 0.624 0.609 0.957 | 7 | 7.673 | -0.673 | 13.59 | 1.48 | -0.07 |
| F39 | 1 | 0.002 0.290 0.230 | 7 | 7.680 | -0.680 | 12.43 | 1.44 | -0.08 |
| F40 | 1 | 0.565 0.440 0.667 | 7 | 7.551 | -0.551 | 21.79 | 1.73 | +0.31 |

For an error bar the charges were found again in r²SCAN+U with lighter settings: 500 eV, a 2×1×1 mesh, a grid of 80×144×192 points and no rVV10.

```
* Integrated atomic properties
# Integrable properties 1 to 4
# Id   cp   ncp   Name  Z   mult     Volume            Pop             Lap          electrons
  1    1    1      F    9   --   1.09946643E+02  9.64265839E+00  5.05055278E-01  7.69548467E+00
  2    2    2      F    9   --   8.36659736E+01  9.68071949E+00 -4.06556456E-02  7.69564832E+00
  3    3    3      F    9   --   1.22549642E+02  9.62628203E+00 -1.18981694E-01  7.68186321E+00
  4    4    4      F    9   --   8.59475414E+01  9.61895935E+00  3.66272282E-01  7.67806756E+00
  5    5    5      F    9   --   8.44699753E+01  9.87916484E+00 -2.40573729E-01  7.69564638E+00
  6    6    6      F    9   --   1.09654733E+02  9.47217730E+00  2.31728784E-01  7.49765331E+00
  7    7    7      F    9   --   1.52314944E+02  9.38951772E+00  1.73495330E-01  7.44307642E+00
  8    8    8      F    9   --   8.75116740E+01  9.70565303E+00 -2.75372229E-02  7.67776829E+00
  9    9    9      F    9   --   8.42622182E+01  9.65034606E+00  2.51245203E+00  7.68242413E+00
  10   10   10     F    9   --   9.93516942E+01  9.67133703E+00 -2.82843379E-02  7.70200029E+00
  11   11   11     F    9   --   1.09580424E+02  9.70639891E+00 -2.00832393E+00  7.69264135E+00
  12   12   12     F    9   --   1.36263399E+02  9.54470735E+00 -4.15133746E-01  7.54578837E+00
  13   13   13     F    9   --   8.37643243E+01  9.64929948E+00  2.18385393E+00  7.69384896E+00
  14   14   14     F    9   --   8.37446063E+01  9.63653948E+00 -4.78453977E-01  7.67727736E+00
  15   15   15     F    9   --   8.61456735E+01  9.66434244E+00  3.26274629E-01  7.68897617E+00
  16   16   16     F    9   --   1.43639993E+02  9.45631654E+00 -1.56709540E-01  7.45137975E+00
  17   17   17     F    9   --   8.89802561E+01  9.66213205E+00 -2.54672655E-01  7.67213611E+00
  18   18   18     F    9   --   1.01617116E+02  9.58552414E+00  7.45462485E-02  7.49680776E+00
  19   19   19     F    9   --   8.43302958E+01  9.63483176E+00 -2.20768731E-01  7.67148897E+00
  20   20   20     F    9   --   9.68734654E+01  9.71623945E+00 -2.76091416E-01  7.70579328E+00
  21   21   21     F    9   --   7.69039078E+01  9.74937737E+00  2.27934374E-01  7.74919321E+00
  22   22   22     F    9   --   8.38941140E+01  9.68492251E+00 -8.12084124E-01  7.69835569E+00
  23   23   23     F    9   --   1.00208302E+02  9.69149765E+00 -7.28889395E-02  7.66223372E+00
  24   24   24     F    9   --   8.64481019E+01  9.69371479E+00 -2.77646504E-01  7.67055940E+00
  25   25   25     F    9   --   8.33718030E+01  9.75024260E+00  1.41830966E-01  7.67715255E+00
  26   26   26     F    9   --   1.10001535E+02  9.47122260E+00  3.76996796E-01  7.46094127E+00
  27   27   27     F    9   --   1.09383018E+02  9.50504247E+00  3.43921382E-01  7.46433061E+00
  28   28   28     F    9   --   1.17537387E+02  9.44140067E+00  3.47579705E-02  7.49259537E+00
  29   29   29     F    9   --   8.33174130E+01  9.65705159E+00  2.38845935E-01  7.67395525E+00
  30   30   30     F    9   --   1.21406771E+02  9.68945770E+00  3.22539359E+00  7.67801711E+00
  31   31   31     F    9   --   7.65512026E+01  9.77558191E+00  2.42857705E+00  7.74787802E+00
  32   32   32     F    9   --   1.00826086E+02  9.70379033E+00 -5.41114086E-01  7.66323020E+00
  33   33   33     F    9   --   8.33971546E+01  9.68315676E+00 -2.50525326E+00  7.69719280E+00
  34   34   34     F    9   --   8.37726836E+01  9.63408083E+00  4.86526418E-01  7.68373366E+00
  35   35   35     F    9   --   8.70668553E+01  9.73337019E+00  1.73667364E-01  7.67002026E+00
  36   36   36     F    9   --   1.14372858E+02  9.41564165E+00  3.03050192E-01  7.49991363E+00
  37   37   37     F    9   --   9.18379071E+01  9.67076410E+00  1.91885487E-02  7.67651964E+00
  38   38   38     F    9   --   9.13328660E+01  9.67894342E+00 -1.80861229E-01  7.67070605E+00
  39   39   39     F    9   --   8.35192285E+01  9.70771059E+00  3.31881329E-02  7.67630219E+00
  40   40   40     F    9   --   1.43784739E+02  9.54750452E+00 -4.11214316E-01  7.54551276E+00
  41   41   41     V    23  --   4.09291664E+01  2.03799390E+01 -1.89056270E-01  1.04297766E+01
  42   42   42     V    23  --   4.02852978E+01  2.03980368E+01 -6.19810054E-01  1.04238629E+01
  43   43   43     Co   27  --   4.81242995E+01  2.47359966E+01  3.66377787E-01  1.49697924E+01
  44   44   44     Co   27  --   4.79955081E+01  2.39971158E+01  2.28522495E-01  1.49445747E+01
  45   45   45     Co   27  --   5.08888816E+01  2.56201321E+01  3.60778452E-02  1.50106514E+01
  46   46   46     Co   27  --   4.82065212E+01  2.43051367E+01  9.37518563E-02  1.49477906E+01
  47   47   47     Co   27  --   4.78294896E+01  2.37796879E+01  9.16369994E-02  1.49430277E+01
  48   48   48     Co   27  --   4.81721971E+01  3.24688701E+01 -5.75962054E+00  1.49458960E+01
  49   49   49     Co   27  --   4.83069531E+01  2.37180542E+01 -1.00035444E-01  1.49471529E+01
  50   50   50     Co   27  --   5.13322020E+01  2.44757848E+01  1.50151046E-01  1.50109880E+01
  51   51   51     Co   27  --   4.82131208E+01  2.45879405E+01 -9.69360980E-02  1.49733486E+01
  52   52   52     Co   27  --   4.81388023E+01  2.59962176E+01  1.87568035E-01  1.49477751E+01
  53    --   --    ??   --  --   1.35138780E+00  2.04129482E-04  3.77856974E-02  2.04790979E-04
  54    --   --    ??   --  --   3.52477150E-01  5.56755403E-05  1.41679517E-02  5.55932865E-05
  55    --   --    ??   --  --   2.39419119E+00  1.73431632E-04 -1.31771339E-02  1.70881354E-04
  56    --   --    ??   --  --   1.30728765E+00  1.05390357E-04  5.79626378E-03  1.05450920E-04
  57    --   --    ??   --  --   2.61434955E+00  1.92602615E-04  2.06458338E-01  1.88081979E-04
  58    --   --    ??   --  --   1.07314507E+00  8.44495108E-05  2.74931297E-02  8.29078996E-05
  59    --   --    ??   --  --   8.16514688E-01  7.68958327E-05  1.53464890E-02  7.68233169E-05
  60    --   --    ??   --  --   1.82765275E+00  1.37248049E-04 -3.46225115E-02  1.35017412E-04
  61    --   --    ??   --  --   1.17361172E+00  6.71371109E-05  1.70247644E-02  6.57148459E-05
  62    --   --    ??   --  --   1.30159649E+00  6.18378120E-05  3.25700012E-03  6.13161565E-05
  63    --   --    ??   --  --   8.20260109E-01  4.04249613E-05 -4.23576158E-03  4.01725958E-05
  64    --   --    ??   --  --   4.20528571E-01  2.31296602E-05 -2.56944086E-03  2.32454973E-05
  65    --   --    ??   --  --   7.68484863E-01  3.55428225E-05 -1.66060597E-03  3.48245706E-05
------------------------------------------------------------------------------------------------
  Sum                            4.54819245E+03  6.79941791E+02 -3.12909854E-13  4.75999996E+02
```

critic2 took 6.4 s, reading the grids included, with 16 threads (Intel(R) Xeon(R) Processor).

Then they were found with those settings in the hybrid HSE06, with no U.

```
       N       E                     dE             d eps       ncg     rms          rms(c)
DAV:   1    -0.368540018844E+03   -0.36854E+03   -0.48181E+00  3840   0.452E+01    0.351E+00
DAV:   2    -0.368383423669E+03    0.15660E+00   -0.97317E-01  4050   0.135E+01    0.158E+00
DAV:   3    -0.368414625611E+03   -0.31202E-01   -0.18080E-01  4320   0.709E+00    0.174E+00
DAV:   4    -0.368404511037E+03    0.10115E-01   -0.32063E-02  3840   0.199E+00    0.116E+00
DAV:   5    -0.368404915143E+03   -0.40411E-03   -0.20139E-02  3660   0.146E+00    0.715E-01
DAV:   6    -0.368405006628E+03   -0.91485E-04   -0.28747E-03  2070   0.932E-01    0.531E-01
DAV:   7    -0.368405197744E+03   -0.19112E-03   -0.10077E-03  1440   0.712E-01    0.421E-01
DAV:   8    -0.368405625376E+03   -0.42763E-03   -0.11800E-03  1440   0.614E-01    0.346E-01
DAV:   9    -0.368406035478E+03   -0.41010E-03   -0.12690E-03  1620   0.593E-01    0.295E-01
DAV:  10    -0.368406439219E+03   -0.40374E-03   -0.82904E-04  1440   0.549E-01    0.263E-01
DAV:  11    -0.368406826748E+03   -0.38753E-03   -0.97742E-04  1560   0.534E-01    0.244E-01
DAV:  12    -0.368407170727E+03   -0.34398E-03   -0.68890E-04  1440   0.493E-01    0.229E-01
DAV:  13    -0.368407481143E+03   -0.31042E-03   -0.67892E-04  1440   0.478E-01    0.219E-01
DAV:  14    -0.368407883859E+03   -0.40272E-03   -0.18980E-03  1890   0.456E-01
   1 F= -.36840788E+03 E0= -.36840788E+03  d E =-.463427E-19  mag=    -0.0000
```

```
* Integrated atomic properties
# Integrable properties 1 to 4
# Id   cp   ncp   Name  Z   mult     Volume            Pop             Lap          electrons
  1    1    1      F    9   --   1.09781572E+02  9.64465457E+00  5.06270000E-01  7.69725005E+00
  2    2    2      F    9   --   8.36064682E+01  9.68196942E+00 -4.71175515E-02  7.69685397E+00
  3    3    3      F    9   --   1.22522483E+02  9.63015972E+00 -1.07411792E-01  7.68538429E+00
  4    4    4      F    9   --   8.58874062E+01  9.62355846E+00  3.60805277E-01  7.68258743E+00
  5    5    5      F    9   --   8.43729223E+01  9.87997603E+00 -2.40090069E-01  7.69680747E+00
  6    6    6      F    9   --   1.09853756E+02  9.49098779E+00  2.41447368E-01  7.51655129E+00
  7    7    7      F    9   --   1.52810934E+02  9.40802877E+00  1.52791635E-01  7.46172532E+00
  8    8    8      F    9   --   8.74704120E+01  9.71563193E+00 -2.36240403E-02  7.68794632E+00
  9    9    9      F    9   --   8.42989769E+01  9.65598188E+00  2.40349479E+00  7.68814081E+00
  10   10   10     F    9   --   9.91385345E+01  9.67353188E+00 -3.04370885E-02  7.70394415E+00
  11   11   11     F    9   --   1.09382895E+02  9.70843775E+00 -2.03030596E+00  7.69450201E+00
  12   12   12     F    9   --   1.36008279E+02  9.54484589E+00 -3.32577001E-01  7.54561889E+00
  13   13   13     F    9   --   8.37144213E+01  9.65138176E+00  2.19007192E+00  7.69590065E+00
  14   14   14     F    9   --   8.37922511E+01  9.64161151E+00 -4.75461978E-01  7.68256876E+00
  15   15   15     F    9   --   8.60187931E+01  9.66534384E+00  3.13620052E-01  7.69008962E+00
  16   16   16     F    9   --   1.44088552E+02  9.47526935E+00 -1.60701279E-01  7.47044686E+00
  17   17   17     F    9   --   8.89481141E+01  9.67260240E+00 -2.44552478E-01  7.68263841E+00
  18   18   18     F    9   --   1.01806013E+02  9.60388367E+00  7.43305693E-02  7.51534622E+00
  19   19   19     F    9   --   8.44134709E+01  9.64297243E+00 -2.26890430E-01  7.67947108E+00
  20   20   20     F    9   --   9.67292374E+01  9.71852983E+00 -2.49368014E-01  7.70787175E+00
  21   21   21     F    9   --   7.68899433E+01  9.75421219E+00  2.35787673E-01  7.75377595E+00
  22   22   22     F    9   --   8.38147862E+01  9.68614355E+00 -7.89094853E-01  7.69932037E+00
  23   23   23     F    9   --   1.00244308E+02  9.69607254E+00 -8.86312360E-02  7.66654412E+00
  24   24   24     F    9   --   8.63907581E+01  9.69833974E+00 -2.81944342E-01  7.67555808E+00
  25   25   25     F    9   --   8.34134700E+01  9.75561091E+00  1.39109301E-01  7.68271922E+00
  26   26   26     F    9   --   1.10257143E+02  9.48871709E+00  3.19304157E-01  7.47877330E+00
  27   27   27     F    9   --   1.09761047E+02  9.52276928E+00  3.31227174E-01  7.48239933E+00
  28   28   28     F    9   --   1.17758230E+02  9.46022554E+00  4.63239834E-02  7.51152119E+00
  29   29   29     F    9   --   8.33368395E+01  9.66184228E+00  2.49070469E-01  7.67886051E+00
  30   30   30     F    9   --   1.21301137E+02  9.69351266E+00  3.13758711E+00  7.68198272E+00
  31   31   31     F    9   --   7.65329115E+01  9.78043556E+00  2.40660676E+00  7.75251092E+00
  32   32   32     F    9   --   1.00915322E+02  9.70834002E+00 -5.18829467E-01  7.66777720E+00
  33   33   33     F    9   --   8.33182510E+01  9.68370394E+00 -2.47967038E+00  7.69757325E+00
  34   34   34     F    9   --   8.37448000E+01  9.63861187E+00  4.76510621E-01  7.68826957E+00
  35   35   35     F    9   --   8.70207391E+01  9.73815113E+00  1.62094534E-01  7.67513503E+00
  36   36   36     F    9   --   1.14591168E+02  9.43420194E+00  3.20740905E-01  7.51857718E+00
  37   37   37     F    9   --   9.17772720E+01  9.68048688E+00  1.97464939E-02  7.68641718E+00
  38   38   38     F    9   --   9.12949466E+01  9.68973938E+00 -1.84849304E-01  7.68178427E+00
  39   39   39     F    9   --   8.35392622E+01  9.71254675E+00  3.66231849E-02  7.68103941E+00
  40   40   40     F    9   --   1.43522830E+02  9.54736157E+00 -4.20450829E-01  7.54516049E+00
  41   41   41     V    23  --   4.04128550E+01  2.02900597E+01 -1.95287064E-01  1.03397456E+01
  42   42   42     V    23  --   3.98108193E+01  2.03077086E+01 -6.55939862E-01  1.03334200E+01
  43   43   43     Co   27  --   4.81632564E+01  2.47250851E+01  3.88425793E-01  1.49588734E+01
  44   44   44     Co   27  --   4.80113509E+01  2.39855017E+01  2.23744899E-01  1.49329910E+01
  45   45   45     Co   27  --   5.09520863E+01  2.56149721E+01  2.70575650E-02  1.50055243E+01
  46   46   46     Co   27  --   4.82018742E+01  2.42923096E+01  8.58368085E-02  1.49346851E+01
  47   47   47     Co   27  --   4.78435075E+01  2.37675095E+01  7.21724175E-02  1.49307925E+01
  48   48   48     Co   27  --   4.81929437E+01  3.24577559E+01 -5.57097003E+00  1.49345693E+01
  49   49   49     Co   27  --   4.83248294E+01  2.37064090E+01 -1.01515326E-01  1.49355405E+01
  50   50   50     Co   27  --   5.13923391E+01  2.44709417E+01  1.48693164E-01  1.50061051E+01
  51   51   51     Co   27  --   4.82544821E+01  2.45772401E+01 -8.11928030E-02  1.49625908E+01
  52   52   52     Co   27  --   4.81654600E+01  2.59848465E+01  1.83613737E-01  1.49366374E+01
  53    --   --    ??   --  --   1.36896513E+00  1.93511520E-04  3.78870432E-02  1.92966581E-04
  54    --   --    ??   --  --   3.45042205E-01  5.37506207E-05  1.48001932E-02  5.31156325E-05
  55    --   --    ??   --  --   2.42151151E+00  1.66018878E-04 -1.29077218E-02  1.60721269E-04
  56    --   --    ??   --  --   1.33933987E+00  1.01239673E-04  9.78751650E-03  9.96106939E-05
  57    --   --    ??   --  --   2.64697198E+00  1.83888816E-04  2.01095813E-01  1.77885581E-04
  58    --   --    ??   --  --   1.07961260E+00  8.17362375E-05  3.35778309E-02  7.90230879E-05
  59    --   --    ??   --  --   8.31221411E-01  7.32160301E-05  1.37414506E-02  7.23154560E-05
  60    --   --    ??   --  --   1.83440662E+00  1.32533496E-04 -3.43959109E-02  1.28077255E-04
  61    --   --    ??   --  --   1.19350928E+00  6.70606105E-05  2.97699452E-02  6.39536853E-05
  62    --   --    ??   --  --   1.28906310E+00  5.94406273E-05  2.76275417E-03  5.64261858E-05
  63    --   --    ??   --  --   8.38637913E-01  3.92104589E-05 -4.26406421E-03  3.76181744E-05
  64    --   --    ??   --  --   4.24726305E-01  2.21105082E-05 -2.72887211E-03  2.14878656E-05
  65    --   --    ??   --  --   7.82981997E-01  3.46439180E-05 -5.32117279E-03  3.26387218E-05
------------------------------------------------------------------------------------------------
  Sum                            4.54819245E+03  6.79941932E+02  1.59081949E-12  4.75999996E+02
```

The error bar is the root of the sum of the squares of the two changes in each element's mean. It covers the settings and the choice between these two functionals, and not the choice of how to divide space.

| Element | First run (e) | Lighter settings (e) | HSE06 (e) | ± |
| --- | --- | --- | --- | --- |
| V | +2.584 | +2.573 | +2.663 | 0.091 |
| Co | +2.038 | +2.036 | +2.046 | 0.011 |
| F | -0.639 | -0.638 | -0.645 | 0.007 |

Hirshfeld's rule divides space otherwise. It shares the density at each point among the atoms in proportion to their free, neutral densities, and usually gives smaller charges. Here it was applied to the smooth valence density of the first run.

```
* Integrated atomic properties
# Integrable properties 1 to 4
# Id   cp   ncp   Name  Z   mult     Volume            Pop             Lap          electrons
  1    1    1      F    9   --   7.29531567E+01  9.20257409E+00 -1.92807074E+00  7.20627556E+00
  2    2    2      F    9   --   6.05348162E+01  9.21292411E+00 -1.94972367E+00  7.20238572E+00
  3    3    3      F    9   --   8.02477901E+01  9.23944935E+00 -1.90822065E+00  7.21213075E+00
  4    4    4      F    9   --   6.16942196E+01  9.21922185E+00 -1.96895234E+00  7.18231448E+00
  5    5    5      F    9   --   6.11179775E+01  9.17452441E+00 -1.93233810E+00  7.20661866E+00
  6    6    6      F    9   --   7.96864934E+01  9.13204485E+00 -1.45046217E+00  7.14711711E+00
  7    7    7      F    9   --   1.08660871E+02  9.09669103E+00 -1.40116143E+00  7.10261185E+00
  8    8    8      F    9   --   6.29186560E+01  9.18392675E+00 -1.99967522E+00  7.19320875E+00
  9    9    9      F    9   --   6.16009000E+01  9.18666714E+00 -1.95128203E+00  7.19500627E+00
  10   10   10     F    9   --   6.82819014E+01  9.19887700E+00 -1.93376088E+00  7.20994084E+00
  11   11   11     F    9   --   7.26594036E+01  9.17627052E+00 -1.94962878E+00  7.18835074E+00
  12   12   12     F    9   --   9.56741182E+01  9.14320606E+00 -1.37092621E+00  7.18153010E+00
  13   13   13     F    9   --   6.09129271E+01  9.16804078E+00 -1.95464999E+00  7.19366989E+00
  14   14   14     F    9   --   6.07149750E+01  9.18403041E+00 -1.96867055E+00  7.18277315E+00
  15   15   15     F    9   --   6.18808982E+01  9.19413793E+00 -1.94243665E+00  7.19739125E+00
  16   16   16     F    9   --   9.99503554E+01  9.15044038E+00 -1.39132485E+00  7.11426493E+00
  17   17   17     F    9   --   6.36747627E+01  9.15475777E+00 -1.99610386E+00  7.18497560E+00
  18   18   18     F    9   --   7.74912925E+01  9.26122308E+00 -1.44042479E+00  7.14971767E+00
  19   19   19     F    9   --   6.17507062E+01  9.17555188E+00 -1.93994841E+00  7.19283169E+00
  20   20   20     F    9   --   6.60846297E+01  9.31494103E+00 -1.96696208E+00  7.20787948E+00
  21   21   21     F    9   --   5.41073369E+01  9.13798001E+00 -2.25881871E+00  7.18780599E+00
  22   22   22     F    9   --   6.09504402E+01  9.26765650E+00 -1.93571020E+00  7.20932741E+00
  23   23   23     F    9   --   7.19443795E+01  9.14098076E+00 -1.87417959E+00  7.18196889E+00
  24   24   24     F    9   --   6.15583804E+01  9.15746282E+00 -1.96320191E+00  7.17655344E+00
  25   25   25     F    9   --   6.04677947E+01  9.13640380E+00 -1.96953650E+00  7.18150845E+00
  26   26   26     F    9   --   8.21137029E+01  9.10454167E+00 -1.45294014E+00  7.11268989E+00
  27   27   27     F    9   --   8.32160983E+01  9.08146542E+00 -1.43259865E+00  7.11764148E+00
  28   28   28     F    9   --   8.61972523E+01  9.17516511E+00 -1.41622477E+00  7.14799993E+00
  29   29   29     F    9   --   6.08966224E+01  9.18581790E+00 -1.95716620E+00  7.18307651E+00
  30   30   30     F    9   --   7.93179360E+01  9.19013148E+00 -1.92352992E+00  7.19094489E+00
  31   31   31     F    9   --   5.39242532E+01  9.15969192E+00 -2.27529744E+00  7.18414437E+00
  32   32   32     F    9   --   7.22909171E+01  9.20630375E+00 -1.88544966E+00  7.18004385E+00
  33   33   33     F    9   --   6.03356010E+01  9.18278032E+00 -1.94652419E+00  7.20397609E+00
  34   34   34     F    9   --   6.08453263E+01  9.15922418E+00 -1.94949674E+00  7.19268726E+00
  35   35   35     F    9   --   6.20549275E+01  9.17560647E+00 -1.96187766E+00  7.17691913E+00
  36   36   36     F    9   --   8.43148904E+01  9.14921531E+00 -1.42275913E+00  7.15355550E+00
  37   37   37     F    9   --   6.49943256E+01  9.17242125E+00 -1.99021436E+00  7.19001994E+00
  38   38   38     F    9   --   6.47707031E+01  9.16709908E+00 -1.99834743E+00  7.18584419E+00
  39   39   39     F    9   --   6.09935269E+01  9.16434978E+00 -1.95459851E+00  7.18516442E+00
  40   40   40     F    9   --   9.76305077E+01  9.17532672E+00 -1.34732203E+00  7.18561205E+00
  41   41   41     V    23  --   2.34722598E+02  2.20925648E+01  7.81558158E+00  1.23079806E+01
  42   42   42     V    23  --   1.80757791E+02  2.18089168E+01  7.94140242E+00  1.23324756E+01
  43   43   43     Co   27  --   1.14371584E+02  2.58057005E+01  5.72152951E+00  1.64302531E+01
  44   44   44     Co   27  --   1.19213339E+02  2.61997871E+01  5.82713038E+00  1.64104730E+01
  45   45   45     Co   27  --   1.58239947E+02  2.56999149E+01  5.59472761E+00  1.64337045E+01
  46   46   46     Co   27  --   1.42000903E+02  2.59910858E+01  5.82555133E+00  1.64127550E+01
  47   47   47     Co   27  --   1.18474215E+02  2.60463433E+01  5.82402903E+00  1.64063506E+01
  48   48   48     Co   27  --   1.40688129E+02  2.69358768E+01  5.82268431E+00  1.64140436E+01
  49   49   49     Co   27  --   1.20333132E+02  2.53983010E+01  5.79325918E+00  1.64017002E+01
  50   50   50     Co   27  --   1.63422186E+02  2.53410320E+01  5.58998727E+00  1.64331330E+01
  51   51   51     Co   27  --   1.14248365E+02  2.68268502E+01  5.71222985E+00  1.64337367E+01
  52   52   52     Co   27  --   1.20304488E+02  2.64148440E+01  5.79240467E+00  1.64049172E+01
------------------------------------------------------------------------------------------------
  Sum                            4.54819245E+03  6.71620342E+02  2.15480966E-11  4.76000001E+02
```

critic2 took 17.6 s, reading the grids included, with 16 threads (Intel(R) Xeon(R) Processor).

| Element | Valence | Mean N | Hirshfeld charge (e) | Bader charge (e) |
| --- | --- | --- | --- | --- |
| V | 13 | 12.320 | +0.680 | +2.584 |
| Co | 17 | 16.418 | +0.582 | +2.038 |
| F | 7 | 7.179 | -0.179 | -0.639 |

The nominal charges are oxidation states that were assumed with the composition, and not calculated, so they need not be this structure's. Against them the mean Bader charges are V +2.58 for +5 (52%), Co +2.04 for +3 (68%) and F -0.64 for -1 (64%).

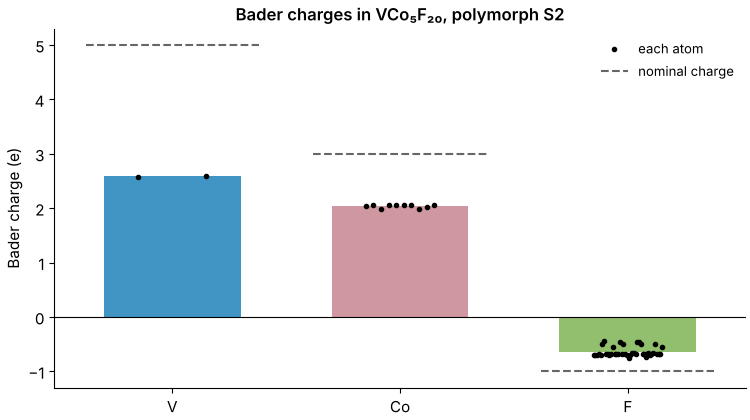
The Bader charge of each atom (dots) and each element's mean (bars), with the assumed nominal charges (dashed).

Neighbours are pairs with no third atom in the sphere that they span, and within 1.2 times either atom's nearest distance, with each distance scaled by the two covalent radii. A contact with under a fifth of the density of the densest one between the same elements is left out, as is one whose line dips twice. Along each pair's straight line the density of all electrons was interpolated, and its least value found. That lies close to the bond critical point of an unbent bond. It is low where closed shells touch, and higher where electrons are shared. Its place divides the distance into two radii.

| Pair | Distance (Å) | In the cell | Least density (e/Å³) | First radius (Å) | Second radius (Å) |
| --- | --- | --- | --- | --- | --- |
| V1–F7 | 1.691 | 1 | 1.325 | 0.86 | 0.83 |
| V1–F16 | 1.700 | 1 | 1.294 | 0.87 | 0.83 |
| V2–F26 | 1.700 | 1 | 1.290 | 0.87 | 0.83 |
| V2–F27 | 1.704 | 1 | 1.276 | 0.87 | 0.83 |
| V1–F28 | 1.729 | 1 | 1.189 | 0.88 | 0.85 |
| V1–F6 | 1.731 | 1 | 1.184 | 0.88 | 0.85 |
| V2–F18 | 1.732 | 1 | 1.181 | 0.88 | 0.85 |
| V2–F36 | 1.733 | 1 | 1.176 | 0.88 | 0.85 |
| V1–F38 | 1.932 | 1 | 0.647 | 0.97 | 0.97 |
| V2–F37 | 1.956 | 1 | 0.605 | 0.98 | 0.98 |
| V2–F8 | 1.982 | 1 | 0.556 | 0.99 | 0.99 |
| V1–F17 | 2.054 | 1 | 0.450 | 1.03 | 1.03 |
| Co3–F12 | 1.718 | 1 | 1.110 | 0.86 | 0.86 |
| Co8–F40 | 1.718 | 1 | 1.108 | 0.86 | 0.86 |
| Co7–F35 | 1.834 | 1 | 0.783 | 0.92 | 0.92 |
| Co1–F29 | 1.835 | 1 | 0.785 | 0.92 | 0.92 |
| Co9–F39 | 1.835 | 1 | 0.783 | 0.92 | 0.92 |
| Co10–F24 | 1.836 | 1 | 0.780 | 0.92 | 0.92 |
| Co10–F14 | 1.841 | 1 | 0.771 | 0.92 | 0.92 |
| Co9–F23 | 1.843 | 1 | 0.784 | 0.92 | 0.92 |
| Co1–F32 | 1.845 | 1 | 0.779 | 0.92 | 0.92 |
| Co7–F25 | 1.846 | 1 | 0.762 | 0.92 | 0.92 |
| Co2–F17 | 1.854 | 1 | 0.736 | 0.93 | 0.93 |
| Co6–F30 | 1.859 | 1 | 0.738 | 0.93 | 0.93 |
| Co2–F19 | 1.867 | 1 | 0.718 | 0.93 | 0.93 |
| Co4–F3 | 1.877 | 1 | 0.681 | 0.92 | 0.96 |
| Co4–F11 | 1.886 | 1 | 0.680 | 0.94 | 0.94 |
| Co1–F2 | 1.887 | 1 | 0.661 | 0.92 | 0.96 |
| Co9–F33 | 1.887 | 1 | 0.660 | 0.92 | 0.96 |
| Co5–F4 | 1.889 | 1 | 0.674 | 0.94 | 0.94 |
| Co5–F8 | 1.892 | 1 | 0.644 | 0.93 | 0.96 |
| Co5–F34 | 1.901 | 1 | 0.653 | 0.93 | 0.97 |
| Co10–F5 | 1.903 | 1 | 0.633 | 0.93 | 0.97 |
| Co5–F9 | 1.904 | 1 | 0.628 | 0.93 | 0.97 |
| Co6–F1 | 1.906 | 1 | 0.625 | 0.93 | 0.97 |
| Co5–F15 | 1.910 | 1 | 0.619 | 0.94 | 0.97 |
| Co4–F13 | 1.912 | 1 | 0.635 | 0.94 | 0.98 |
| Co9–F22 | 1.914 | 1 | 0.617 | 0.94 | 0.98 |
| Co3–F10 | 1.916 | 1 | 0.606 | 0.94 | 0.98 |
| Co2–F15 | 1.918 | 1 | 0.606 | 0.94 | 0.98 |
| Co8–F20 | 1.921 | 1 | 0.596 | 0.94 | 0.98 |
| Co4–F1 | 1.924 | 1 | 0.594 | 0.94 | 0.98 |
| Co7–F37 | 1.924 | 1 | 0.591 | 0.94 | 0.98 |
| Co7–F34 | 1.925 | 1 | 0.591 | 0.94 | 0.98 |
| Co1–F13 | 1.926 | 1 | 0.592 | 0.94 | 0.98 |
| Co2–F5 | 1.926 | 1 | 0.592 | 0.94 | 0.98 |
| Co4–F2 | 1.927 | 1 | 0.587 | 0.94 | 0.98 |
| Co6–F33 | 1.929 | 1 | 0.583 | 0.95 | 0.98 |
| Co8–F10 | 1.929 | 1 | 0.583 | 0.95 | 0.98 |
| Co3–F20 | 1.930 | 1 | 0.583 | 0.95 | 0.98 |
| Co6–F9 | 1.930 | 1 | 0.604 | 0.95 | 0.98 |
| Co6–F22 | 1.931 | 1 | 0.585 | 0.95 | 0.98 |
| Co2–F4 | 1.932 | 1 | 0.576 | 0.95 | 0.99 |
| Co10–F38 | 1.938 | 1 | 0.564 | 0.95 | 0.99 |
| Co6–F11 | 1.939 | 1 | 0.564 | 0.95 | 0.99 |
| Co8–F3 | 1.980 | 1 | 0.506 | 0.97 | 1.01 |
| Co4–F19 | 1.981 | 1 | 0.505 | 0.97 | 1.01 |
| Co7–F24 | 1.982 | 1 | 0.501 | 0.97 | 1.01 |
| Co5–F25 | 1.986 | 1 | 0.495 | 0.97 | 1.01 |
| Co8–F32 | 1.986 | 1 | 0.501 | 0.97 | 1.01 |
| Co10–F35 | 1.987 | 1 | 0.494 | 0.97 | 1.01 |
| Co3–F23 | 1.988 | 1 | 0.499 | 0.97 | 1.01 |
| Co2–F14 | 1.991 | 1 | 0.488 | 0.98 | 1.02 |
| Co3–F30 | 1.995 | 1 | 0.481 | 0.98 | 1.02 |
| Co10–F29 | 1.995 | 1 | 0.484 | 0.98 | 1.02 |
| Co7–F39 | 1.998 | 1 | 0.481 | 0.98 | 1.02 |
| Co1–F21 | 2.009 | 1 | 0.476 | 0.98 | 1.02 |
| Co1–F31 | 2.022 | 1 | 0.452 | 0.99 | 1.03 |
| Co9–F31 | 2.022 | 1 | 0.457 | 0.99 | 1.03 |
| Co9–F21 | 2.024 | 1 | 0.451 | 0.99 | 1.03 |
| Co3–F31 | 2.128 | 1 | 0.353 | 1.04 | 1.09 |
| Co8–F21 | 2.163 | 1 | 0.323 | 1.06 | 1.10 |

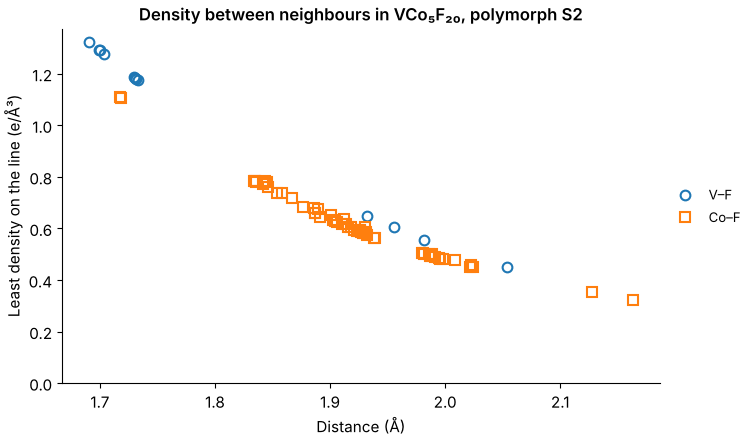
The least electron density on the straight line between each pair of neighbours, against their distance.

This is the density in e/Å³ along the densest contact of each pair of elements, against the share of the way from the first atom to the second.

| Share | V–F, 1.69 Å | Co–F, 1.72 Å |
| --- | --- | --- |
| 0.15 | 21.9 | 34.8 |
| 0.20 | 13 | 23.3 |
| 0.25 | 9.57 | 13.1 |
| 0.30 | 6.2 | 6.73 |
| 0.35 | 3.74 | 3.44 |
| 0.40 | 2.3 | 1.92 |
| 0.45 | 1.58 | 1.28 |
| 0.50 | 1.33 | 1.11 |
| 0.55 | 1.42 | 1.23 |
| 0.60 | 1.79 | 1.61 |
| 0.65 | 2.5 | 2.3 |
| 0.70 | 3.65 | 3.42 |
| 0.75 | 5.42 | 5.15 |
| 0.80 | 7.9 | 7.63 |
| 0.85 | 11.1 | 10.8 |

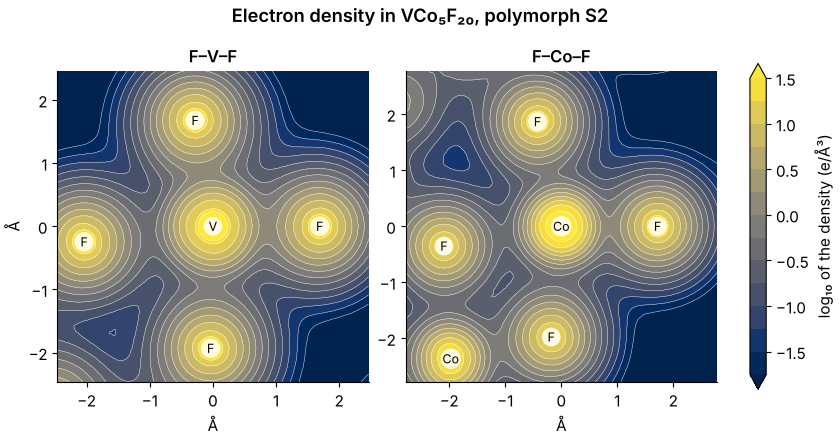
The density of all electrons in planes through F–V–F and F–Co–F, with contours a quarter of a decade apart. Atoms within 0.35 Å of a plane are labelled.

The electron localisation function, ELF, is near 1 where electrons pair, 0.5 in a uniform gas, and near 0 between closed shells. It was found from the smooth valence orbitals, as the mean of the two spins', on a grid of 32×60×84 points, so it is only qualitative near a nucleus, and means nothing inside the cores. These are its values along the same lines.

| Share | V–F | Co–F |
| --- | --- | --- |
| 0.25 | 0.75 | 0.63 |
| 0.30 | 0.74 | 0.53 |
| 0.35 | 0.63 | 0.38 |
| 0.40 | 0.44 | 0.25 |
| 0.45 | 0.27 | 0.18 |
| 0.50 | 0.24 | 0.23 |
| 0.55 | 0.38 | 0.41 |
| 0.60 | 0.60 | 0.63 |
| 0.65 | 0.76 | 0.76 |
| 0.70 | 0.79 | 0.79 |
| 0.75 | 0.76 | 0.76 |

| Pair | Mean ELF where the density is least |
| --- | --- |
| V–F | 0.21 |
| Co–F | 0.15 |

Its maxima above 0.6 that lie over 0.45 Å from every nucleus mark bonding pairs, lone pairs, or the closed outer shell of an anion or a cation. One this close to a heavy atom can lie inside its core. In a void with almost no density the function is unreliable. Those over 0.5 Å beyond the nearest atom's covalent radius aren't listed. This is the highest beside each site.

| Nearest site | ELF | Fractional position | Distance (Å) | Next nearest | Its distance (Å) |
| --- | --- | --- | --- | --- | --- |
| F15 | 0.86 | 0.219 0.967 0.036 | 0.53 | Co5 | 2.13 |
| F20 | 0.86 | 0.031 0.333 0.583 | 0.53 | Co8 | 2.14 |
| F22 | 0.86 | 0.062 0.983 0.298 | 0.55 | Co6 | 2.14 |
| F37 | 0.86 | 0.188 0.167 0.952 | 0.54 | V2 | 2.10 |
| F38 | 0.86 | 0.688 0.650 0.964 | 0.55 | Co10 | 2.08 |
| F5 | 0.86 | 0.906 0.550 0.167 | 0.56 | Co2 | 2.14 |
| F13 | 0.86 | 0.562 0.650 0.298 | 0.53 | Co4 | 2.15 |
| F10 | 0.86 | 0.531 0.167 0.595 | 0.53 | Co8 | 2.12 |
| F33 | 0.86 | 0.531 0.150 0.310 | 0.59 | Co6 | 2.16 |
| F25 | 0.86 | 0.906 0.050 0.167 | 0.55 | Co7 | 2.11 |
| F3 | 0.86 | 0.812 0.600 0.512 | 0.55 | Co4 | 2.07 |
| F34 | 0.86 | 0.406 0.167 0.167 | 0.57 | Co5 | 2.18 |
| F11 | 0.86 | 0.281 0.717 0.405 | 0.56 | Co6 | 2.12 |
| F24 | 0.86 | 0.719 0.317 0.036 | 0.55 | Co10 | 2.15 |
| F14 | 0.86 | 0.438 0.683 0.143 | 0.56 | Co10 | 2.09 |
| F39 | 0.86 | 0.938 0.333 0.226 | 0.54 | Co9 | 2.07 |
| F23 | 0.86 | 0.781 0.100 0.500 | 0.53 | Co9 | 2.05 |
| F4 | 0.86 | 0.719 0.817 0.036 | 0.51 | Co5 | 2.14 |
| F19 | 0.86 | 0.031 0.833 0.226 | 0.53 | Co2 | 2.12 |
| F29 | 0.86 | 0.469 0.333 0.226 | 0.54 | Co1 | 2.13 |
| F32 | 0.86 | 0.281 0.433 0.500 | 0.55 | Co1 | 2.04 |
| F30 | 0.86 | 0.406 0.967 0.512 | 0.55 | Co3 | 2.15 |
| F21 | 0.86 | 0.781 0.383 0.393 | 0.56 | Co1 | 2.11 |
| F2 | 0.86 | 0.031 0.483 0.321 | 0.57 | Co4 | 2.09 |
| F1 | 0.86 | 0.781 0.867 0.405 | 0.56 | Co4 | 2.11 |
| F9 | 0.86 | 0.438 0.850 0.226 | 0.52 | Co6 | 2.09 |
| F35 | 0.86 | 0.250 0.450 0.024 | 0.54 | Co10 | 2.13 |
| F28 | 0.86 | 0.281 0.483 0.893 | 0.53 | V1 | 2.12 |
| F36 | 0.86 | 0.750 0.367 0.893 | 0.53 | V2 | 2.14 |
| F6 | 0.86 | 0.500 0.883 0.905 | 0.54 | V1 | 2.14 |
| F8 | 0.86 | 0.562 0.133 0.952 | 0.56 | Co5 | 2.11 |
| F17 | 0.86 | 0.094 0.667 0.964 | 0.52 | Co2 | 2.02 |
| F31 | 0.86 | 0.281 0.217 0.393 | 0.50 | Co9 | 2.14 |
| F18 | 0.86 | 0.062 0.967 0.905 | 0.56 | V2 | 2.21 |
| F26 | 0.85 | 0.250 0.217 0.750 | 0.54 | V2 | 2.10 |
| F27 | 0.85 | 0.625 0.183 0.762 | 0.56 | V2 | 2.05 |
| F16 | 0.85 | 0.156 0.750 0.750 | 0.52 | V1 | 2.11 |
| F7 | 0.85 | 0.750 0.717 0.750 | 0.53 | V1 | 2.01 |
| F12 | 0.85 | 0.062 0.950 0.667 | 0.56 | Co3 | 2.09 |
| F40 | 0.85 | 0.562 0.400 0.702 | 0.56 | Co8 | 2.04 |
| V1 | 0.82 | 0.500 0.667 0.869 | 0.51 | F38 | 1.45 |
| V2 | 0.81 | 0.844 0.150 0.869 | 0.50 | F8 | 1.54 |

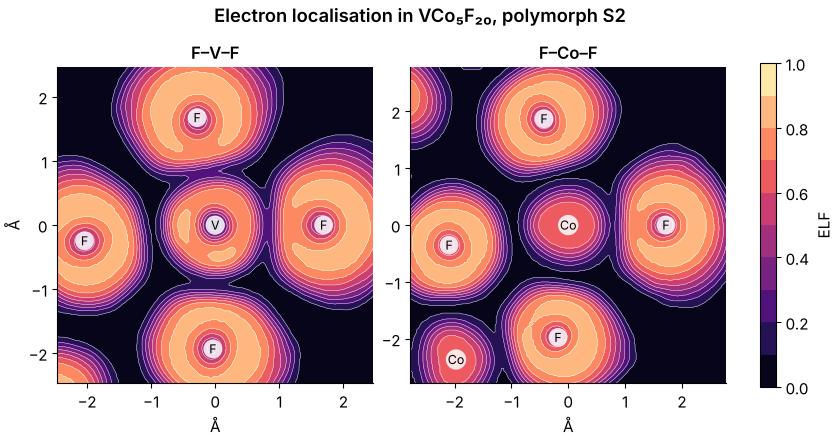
The electron localisation function of the valence electrons in planes through F–V–F and F–Co–F. Atoms within 0.35 Å of a plane are labelled, and values inside their cores mean nothing. Any specks or ragged edges where the density is low are numerical noise.

VASP averages an electron's electrostatic energy in the smooth density over a small sphere round each nucleus. Between atoms of one element, a lower energy tends to bind the core electrons more tightly. It isn't a core level, which also feels exchange and correlation, and the true shape of the atom's own shells inside its sphere. So calculated core levels can split by more or less. These are VASP's values in eV, with the atoms in order of atomic number.

```
 average (electrostatic) potential at core
       1-121.1626       2-121.4447       3-120.9757       4-121.5574       5-121.2898
       6-121.6376       7-122.4152       8-121.3550       9-121.5328      10-120.9704
      11-121.4957      12-120.8105      13-121.5239      14-121.7747      15-121.2444
      16-122.1773      17-121.5068      18-121.5164      19-121.4851      20-120.9722
      21-121.9722      22-121.1927      23-121.5490      24-121.8154      25-121.7979
      26-122.1985      27-122.1004      28-121.6410      29-121.9510      30-121.4081
      31-122.0604      32-121.5853      33-121.3998      34-121.5744      35-121.8273
      36-121.5028      37-121.3886      38-121.5746      39-121.9062      40-120.7464
      41-109.3765      42-109.2769      43 -99.1051      44 -98.9511      45 -98.2998
      46 -98.8625      47 -99.0044      48 -98.8686      49 -99.1671      50 -98.2188
      51 -99.0141      52 -99.1279
```

| Site | Energy at the core (eV) | Below the element's mean (eV) | Madelung potential of the Bader charges (V) | Of the nominal charges (V) |
| --- | --- | --- | --- | --- |
| V1 | -109.376 | +0.05 | -25.23 | -48.61 |
| V2 | -109.277 | -0.05 | -25.28 | -48.29 |
| Co1 | -99.105 | +0.24 | -19.25 | -27.14 |
| Co2 | -98.951 | +0.09 | -20.55 | -29.37 |
| Co3 | -98.300 | -0.56 | -19.75 | -30.39 |
| Co4 | -98.862 | 0.00 | -20.52 | -29.50 |
| Co5 | -99.004 | +0.14 | -20.51 | -29.23 |
| Co6 | -98.869 | +0.01 | -20.52 | -29.50 |
| Co7 | -99.167 | +0.31 | -20.25 | -28.84 |
| Co8 | -98.219 | -0.64 | -19.85 | -30.48 |
| Co9 | -99.014 | +0.15 | -19.26 | -27.13 |
| Co10 | -99.128 | +0.27 | -20.27 | -28.91 |
| F1 | -121.163 | -0.39 | +9.77 | +14.23 |
| F2 | -121.445 | -0.11 | +10.62 | +16.37 |
| F3 | -120.976 | -0.58 | +9.60 | +13.78 |
| F4 | -121.557 | +0.01 | +9.80 | +14.79 |
| F5 | -121.290 | -0.26 | +10.17 | +15.46 |
| F6 | -121.638 | +0.09 | +6.73 | +13.93 |
| F7 | -122.415 | +0.86 | +6.28 | +12.95 |
| F8 | -121.355 | -0.20 | +10.07 | +16.67 |
| F9 | -121.533 | -0.02 | +9.99 | +15.17 |
| F10 | -120.970 | -0.58 | +9.64 | +13.33 |
| F11 | -121.496 | -0.06 | +9.68 | +14.27 |
| F12 | -120.811 | -0.74 | +5.71 | +8.16 |
| F13 | -121.524 | -0.03 | +10.38 | +15.92 |
| F14 | -121.775 | +0.22 | +10.31 | +15.93 |
| F15 | -121.244 | -0.31 | +9.82 | +14.71 |
| F16 | -122.177 | +0.63 | +6.16 | +12.55 |
| F17 | -121.507 | -0.04 | +9.80 | +16.01 |
| F18 | -121.516 | -0.03 | +6.58 | +13.70 |
| F19 | -121.485 | -0.07 | +9.88 | +15.07 |
| F20 | -120.972 | -0.58 | +9.88 | +13.77 |
| F21 | -121.972 | +0.42 | +12.44 | +18.71 |
| F22 | -121.193 | -0.36 | +10.43 | +15.87 |
| F23 | -121.549 | 0.00 | +9.91 | +14.93 |
| F24 | -121.815 | +0.26 | +9.93 | +15.25 |
| F25 | -121.798 | +0.25 | +10.34 | +16.02 |
| F26 | -122.198 | +0.65 | +6.73 | +13.62 |
| F27 | -122.100 | +0.55 | +6.65 | +13.41 |
| F28 | -121.641 | +0.09 | +6.48 | +13.48 |
| F29 | -121.951 | +0.40 | +10.47 | +16.54 |
| F30 | -121.408 | -0.14 | +9.53 | +13.77 |
| F31 | -122.060 | +0.51 | +12.52 | +18.84 |
| F32 | -121.585 | +0.03 | +9.93 | +15.01 |
| F33 | -121.400 | -0.15 | +10.64 | +16.42 |
| F34 | -121.574 | +0.02 | +10.12 | +15.54 |
| F35 | -121.827 | +0.28 | +9.89 | +15.16 |
| F36 | -121.503 | -0.05 | +6.59 | +13.67 |
| F37 | -121.389 | -0.16 | +10.05 | +16.74 |
| F38 | -121.575 | +0.02 | +10.10 | +16.85 |
| F39 | -121.906 | +0.36 | +10.47 | +16.53 |
| F40 | -120.746 | -0.80 | +5.57 | +7.99 |

The Madelung potentials are Ewald sums over point charges at the other nuclei. A higher one binds electrons more tightly, but it leaves out the atom's own charge and the shapes of its neighbours, so it need not follow small shifts. Their energy, E = ½ Σ qV, is -7.52 eV per atom with the Bader charges and -18.72 with the nominal ones.

## Thermal expansion and heat capacity of polymorph S2

The phonons here are calculated in the learned interatomic potential that was used for the structure search.

A harmonic crystal doesn't expand. A real one does because its frequencies change with strain, so that straining it can lower the phonons' free energy at the cost of some elastic energy. Two routes are taken. The first expands to first order about the static structure, which gives every direction. The second finds the least of the free energy over several volumes, which also gives the bulk modulus against temperature, but it keeps the static shape of the cell at each volume. Neither includes the change of frequency that the phonons' own amplitudes bring.

### Polymorph S2

The structure (P1, 52 atoms) was taken from DFT and relaxed again in the learned potential, since phonons need a structure at rest in the forces that are used. Its volume went from 12.961 to 13.200 Å³ per atom, a change of 1.8%, and the furthest that an atom moved within the cell was 0.157 Å. The conventional cell is then a = 5.290, b = 9.598 and c = 13.819 Å, with α = 79.8°, β = 83.7° and γ = 90.0°.

The force constants come from moving each of the 52 atoms of the primitive cell by ±0.02 Å along three axes, in a supercell of 416 atoms whose shortest repeat is 18.3 Å. On a mesh of 12×6×4 wave vectors, which avoids Γ, the frequencies reach 24.83 THz and average 9.24 THz. The lowest is 0.18 THz, so none is imaginary.

The mesh's modes are spread as follows, per atom of the crystal. Each mode is divided among the elements by their shares of its kinetic energy.

| Frequency (THz) | All | F | V | Co |
| --- | --- | --- | --- | --- |
| 0.00 to 0.83 | 0.0115 | 0.0064 | 0.0012 | 0.0039 |
| 0.83 to 1.66 | 0.0849 | 0.0544 | 0.0159 | 0.0147 |
| 1.66 to 2.48 | 0.1238 | 0.0842 | 0.0072 | 0.0324 |
| 2.48 to 3.31 | 0.1604 | 0.1152 | 0.0054 | 0.0398 |
| 3.31 to 4.14 | 0.1713 | 0.1274 | 0.0026 | 0.0413 |
| 4.14 to 4.97 | 0.2033 | 0.1548 | 0.0026 | 0.0458 |
| 4.97 to 5.80 | 0.2151 | 0.1664 | 0.0028 | 0.0460 |
| 5.80 to 6.62 | 0.2157 | 0.1670 | 0.0050 | 0.0437 |
| 6.62 to 7.45 | 0.1824 | 0.1485 | 0.0027 | 0.0312 |
| 7.45 to 8.28 | 0.1493 | 0.1251 | 0.0034 | 0.0208 |
| 8.28 to 9.11 | 0.1562 | 0.1291 | 0.0068 | 0.0203 |
| 9.11 to 9.93 | 0.2342 | 0.1965 | 0.0141 | 0.0236 |
| 9.93 to 10.76 | 0.1382 | 0.1083 | 0.0026 | 0.0273 |
| 10.76 to 11.59 | 0.1135 | 0.0758 | 0.0017 | 0.0360 |
| 11.59 to 12.42 | 0.1064 | 0.0597 | 0.0005 | 0.0463 |
| 12.42 to 13.25 | 0.0843 | 0.0567 | 0.0002 | 0.0274 |
| 13.25 to 14.07 | 0.0676 | 0.0565 | 0.0002 | 0.0108 |
| 14.07 to 14.90 | 0.0879 | 0.0753 | 0.0001 | 0.0125 |
| 14.90 to 15.73 | 0.0752 | 0.0621 | 0.0002 | 0.0129 |
| 15.73 to 16.56 | 0.0491 | 0.0381 | 0.0001 | 0.0110 |
| 16.56 to 17.39 | 0.0382 | 0.0318 | 0.0000 | 0.0063 |
| 17.39 to 18.21 | 0.0477 | 0.0422 | 0.0000 | 0.0055 |
| 18.21 to 19.04 | 0.0598 | 0.0544 | 0.0000 | 0.0054 |
| 19.04 to 19.87 | 0.0315 | 0.0292 | 0.0000 | 0.0023 |
| 20.70 to 21.52 | 0.0385 | 0.0363 | 0.0020 | 0.0002 |
| 21.52 to 22.35 | 0.0385 | 0.0294 | 0.0002 | 0.0089 |
| 22.35 to 23.18 | 0.0036 | 0.0023 | 0.0012 | 0.0000 |
| 23.18 to 24.01 | 0.0765 | 0.0534 | 0.0227 | 0.0004 |
| 24.01 to 24.84 | 0.0353 | 0.0212 | 0.0138 | 0.0003 |

#### Heat capacity and entropy

With x = hν/kT, a mode adds k·x²eˣ/(eˣ − 1)² to the heat capacity, k[x/(eˣ − 1) − ln(1 − e⁻ˣ)] to the entropy, and hν/2 + kT ln(1 − e⁻ˣ) to the free energy. These are averaged over the mesh, and given per atom. The mean square frequency is 117.49 THz², which corresponds to a Debye temperature of (h/k)·√(5⟨ν²⟩/3) = 672 K.

| T (K) | Free energy (meV) | Energy (meV) | Entropy (k) | Cv (k) | Cv (J/(g K)) |
| --- | --- | --- | --- | --- | --- |
| 0 | 57.33 | 57.33 | 0.0000 | 0.0000 | 0.0000 |
| 30 | 57.27 | 57.48 | 0.0836 | 0.1847 | 0.0550 |
| 40 | 57.16 | 57.69 | 0.1537 | 0.3116 | 0.0928 |
| 50 | 57.00 | 58.02 | 0.2381 | 0.4514 | 0.1345 |
| 75 | 56.22 | 59.38 | 0.4896 | 0.8128 | 0.2422 |
| 100 | 54.87 | 61.50 | 0.7702 | 1.1462 | 0.3415 |
| 125 | 52.90 | 64.29 | 1.0575 | 1.4317 | 0.4266 |
| 150 | 50.31 | 67.64 | 1.3403 | 1.6695 | 0.4974 |
| 200 | 43.37 | 75.65 | 1.8728 | 2.0271 | 0.6040 |
| 250 | 34.25 | 84.94 | 2.3531 | 2.2709 | 0.6766 |
| 300 | 23.17 | 95.11 | 2.7829 | 2.4398 | 0.7269 |
| 350 | 10.33 | 105.90 | 3.1685 | 2.5595 | 0.7626 |
| 400 | −4.08 | 117.12 | 3.5163 | 2.6464 | 0.7885 |
| 450 | −19.92 | 128.67 | 3.8319 | 2.7108 | 0.8077 |
| 500 | −37.06 | 140.46 | 4.1201 | 2.7597 | 0.8222 |
| 600 | −74.82 | 164.56 | 4.6298 | 2.8273 | 0.8424 |
| 700 | −116.65 | 189.12 | 5.0691 | 2.8704 | 0.8552 |
| 800 | −162.03 | 213.99 | 5.4543 | 2.8993 | 0.8638 |
| 900 | −210.54 | 239.06 | 5.7971 | 2.9196 | 0.8699 |
| 1000 | −261.84 | 264.29 | 6.1055 | 2.9344 | 0.8743 |

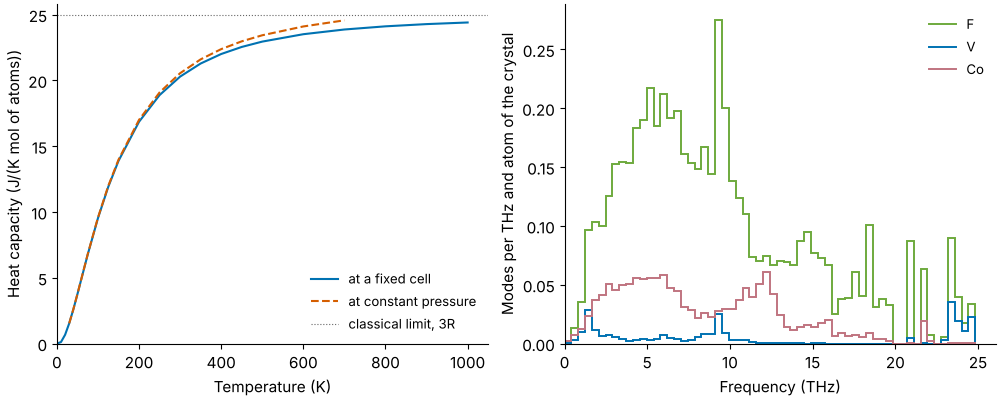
The lattice's heat capacity in S2 (left), and the density of the phonons from which it comes, divided among the elements by their shares of each mode's kinetic energy (right). The curve at constant pressure ends before the strain from warming passes 1.7% in the mean or 3% in one direction.

#### Stiffness

The cell was strained by ±0.6% in each of the six Voigt directions, with shears as engineering strains, and its atoms were relaxed each time. x, y and z are the Cartesian axes in which the conventional cell's unit vectors are a = (1.000, 0.000, 0.001), b = (0.000, 1.000, 0.000), c = (0.108, 0.177, 0.978). Stresses are in GPa, and positive in tension.

| Strain | xx | yy | zz | yz | xz | xy | Energy (meV/atom) | Largest shift (Å) |
| --- | --- | --- | --- | --- | --- | --- | --- | --- |
| +xx | 0.437 | 0.158 | 0.028 | −0.001 | −0.004 | −0.001 | 0.110 | 0.018 |
| −xx | −0.447 | −0.170 | −0.030 | 0.001 | 0.005 | 0.001 | 0.111 | 0.018 |
| +yy | 0.159 | 0.321 | 0.017 | −0.002 | 0.003 | −0.002 | 0.081 | 0.031 |
| −yy | −0.169 | −0.334 | −0.019 | 0.002 | −0.002 | 0.002 | 0.083 | 0.031 |
| +zz | 0.026 | 0.016 | 0.146 | 0.004 | 0.010 | −0.001 | 0.039 | 0.037 |
| −zz | −0.032 | −0.020 | −0.175 | −0.006 | −0.011 | 0.002 | 0.044 | 0.038 |
| +yz | −0.002 | −0.003 | 0.003 | 0.066 | −0.009 | 0.004 | 0.018 | 0.018 |
| −yz | 0.001 | 0.001 | −0.007 | −0.066 | 0.009 | −0.003 | 0.018 | 0.018 |
| +xz | −0.005 | 0.002 | 0.008 | −0.009 | 0.035 | −0.002 | 0.010 | 0.037 |
| −xz | 0.004 | −0.003 | −0.012 | 0.009 | −0.031 | 0.001 | 0.009 | 0.039 |
| +xy | −0.002 | −0.003 | −0.001 | 0.004 | −0.001 | 0.332 | 0.083 | 0.014 |
| −xy | −0.001 | 0.001 | 0.002 | −0.004 | 0.002 | −0.332 | 0.083 | 0.014 |

Each column of the stiffness is the difference between two such stresses over 0.012. So C₁₁ = (0.437 − (−0.447))/0.012 = 73.7 GPa. Making the matrix symmetric and giving it the relaxed structure's symmetry changes no entry by more than 0.1 GPa.

| C (GPa) | xx | yy | zz | yz | xz | xy |
| --- | --- | --- | --- | --- | --- | --- |
| xx | 73.7 | 27.3 | 4.8 | −0.2 | −0.7 | −0.1 |
| yy | 27.3 | 54.6 | 3.0 | −0.4 | 0.4 | −0.3 |
| zz | 4.8 | 3.0 | 26.8 | 0.9 | 1.7 | −0.3 |
| yz | −0.2 | −0.4 | 0.9 | 11.0 | −1.5 | 0.6 |
| xz | −0.7 | 0.4 | 1.7 | −1.5 | 5.5 | −0.2 |
| xy | −0.1 | −0.3 | −0.3 | 0.6 | −0.2 | 55.3 |

Its least eigenvalue is 4.9 GPa, so it resists every strain. Its inverse is the compliance S, and one over the sum of S's upper left nine entries is the static bulk modulus under even pressure, 18.1 GPa.

#### Grüneisen parameters

The force constants were calculated again in each of the twelve strained cells. A mode with eigenvector e and angular frequency ω then has γᵢ = −⟨e|∂D/∂εᵢ|e⟩/(2ω²) = −∂ln ω/∂εᵢ, where D is the dynamical matrix, and its volume parameter is the mean of γ along x, y and z. The optical modes at Γ are these. Modes within 0.005 THz share their mean. No separate long-range electric term is added to the phonons, so the splitting of longitudinal from transverse optical modes is missing at Γ and rough near it.

| Mode | THz | Mostly | γ xx | γ yy | γ zz | γ volume |
| --- | --- | --- | --- | --- | --- | --- |
| 4 | 1.16 | F 61% | 1.35 | 2.50 | 1.28 | 1.71 |
| 5 | 1.36 | F 55% | 0.88 | 1.95 | 4.08 | 2.30 |
| 6 | 1.39 | F 66% | 1.25 | 2.92 | 2.31 | 2.16 |
| 7 | 1.50 | F 70% | 0.87 | 3.14 | 3.04 | 2.35 |
| 8 | 1.80 | F 65% | 0.76 | 2.17 | 1.82 | 1.58 |
| 9 | 1.84 | F 57% | −0.17 | 0.56 | 0.41 | 0.27 |
| 10 | 1.97 | F 66% | −0.07 | 1.59 | 1.21 | 0.91 |
| 11 | 2.08 | F 95% | 1.46 | 1.89 | 1.91 | 1.75 |
| 12 | 2.33 | F 69% | −0.02 | 2.13 | 2.11 | 1.41 |
| 13 | 2.39 | F 62% | 0.62 | 2.16 | 1.42 | 1.40 |
| 14 | 2.60 | F 56% | 1.11 | 1.09 | 2.18 | 1.46 |
| 15 | 2.70 | F 86% | 0.15 | 1.01 | 0.43 | 0.53 |
| 16 | 2.81 | F 73% | −0.01 | 0.56 | 0.88 | 0.48 |
| 17 | 2.92 | F 90% | 0.32 | 1.23 | 2.37 | 1.31 |
| 18 | 3.07 | F 63% | 0.17 | 0.71 | 1.72 | 0.87 |
| 19 | 3.14 | F 73% | 0.16 | 0.42 | 2.92 | 1.17 |
| 20 | 3.22 | F 88% | 0.61 | 1.23 | 1.13 | 0.99 |
| 21 | 3.36 | F 84% | 1.83 | 1.42 | 0.92 | 1.39 |
| 22 | 3.47 | F 79% | 0.60 | 1.50 | 0.95 | 1.02 |
| 23 | 3.60 | F 84% | 1.04 | 1.53 | 1.47 | 1.34 |
| 24 | 3.63 | F 76% | 0.98 | 1.12 | 0.69 | 0.93 |
| 25 | 3.72 | F 82% | 0.35 | 0.68 | 0.46 | 0.50 |
| 26 | 3.77 | F 77% | 1.24 | 1.31 | 1.47 | 1.34 |
| 27 | 3.83 | F 74% | 0.71 | 0.76 | 0.26 | 0.58 |
| 28 | 3.88 | F 80% | 0.47 | 0.71 | 1.29 | 0.82 |
| 29 | 4.03 | F 76% | 1.03 | 1.13 | 0.85 | 1.00 |
| 30 | 4.15 | F 69% | 1.26 | 1.53 | 0.40 | 1.07 |
| 31 | 4.20 | F 95% | 3.51 | 2.90 | 0.08 | 2.16 |
| 32 | 4.33 | F 79% | −0.20 | 0.77 | 0.44 | 0.34 |
| 33 | 4.46 | F 62% | −0.14 | −0.01 | 0.43 | 0.09 |
| 34 | 4.51 | F 79% | −0.13 | −0.10 | 0.36 | 0.04 |
| 35 | 4.55 | F 81% | −0.13 | 0.28 | 0.68 | 0.27 |
| 36 | 4.65 | F 82% | −0.55 | 0.33 | 0.48 | 0.09 |
| 37 | 4.70 | F 77% | −0.19 | 0.27 | 0.87 | 0.32 |
| 38 | 4.76 | F 71% | 0.35 | 0.64 | 0.35 | 0.44 |
| 39 | 4.95 | F 80% | −0.13 | 0.50 | 0.16 | 0.18 |
| 40 | 5.00 | F 79% | 0.45 | 1.51 | 0.06 | 0.68 |
| 41 | 5.04 | F 86% | 0.55 | 1.07 | 0.27 | 0.63 |
| 42 | 5.18 | F 83% | 0.25 | −0.25 | 0.23 | 0.08 |
| 43 | 5.21 | F 84% | 0.73 | 0.84 | 0.33 | 0.63 |
| 44 | 5.29 | F 83% | −1.38 | 0.05 | 0.49 | −0.28 |
| 45 | 5.32 | F 67% | 0.23 | 0.48 | 0.42 | 0.37 |
| 46 | 5.44 | F 76% | 0.98 | 0.27 | 0.41 | 0.55 |
| 47 | 5.52 | F 70% | 0.84 | 0.91 | 0.09 | 0.61 |
| 48 | 5.55 | F 78% | −0.28 | 0.79 | 0.21 | 0.24 |
| 49 | 5.59 | F 83% | −0.53 | 0.32 | 0.16 | −0.01 |
| 50 | 5.73 | F 81% | 0.47 | 0.54 | 0.59 | 0.53 |
| 51 | 5.87 | F 79% | 0.04 | 0.30 | −0.13 | 0.07 |
| 52 | 5.88 | F 79% | 0.34 | 0.62 | 0.05 | 0.34 |
| 53 | 6.00 | F 92% | 0.19 | 0.61 | 0.23 | 0.35 |
| 54 | 6.07 | F 73% | −1.03 | −0.04 | 0.22 | −0.28 |
| 55 | 6.09 | F 65% | −0.49 | 0.36 | 0.17 | 0.01 |
| 56 | 6.16 | F 75% | 0.03 | 0.18 | 0.16 | 0.12 |
| 57 | 6.25 | F 70% | 0.10 | 0.32 | 0.18 | 0.20 |
| 58 | 6.28 | F 74% | 0.35 | 0.60 | 0.10 | 0.35 |
| 59 | 6.36 | F 77% | 0.12 | 0.13 | 0.28 | 0.18 |
| 60 | 6.42 | F 72% | −0.32 | 0.91 | −0.02 | 0.19 |
| 61 | 6.62 | F 72% | −0.20 | −0.14 | 0.18 | −0.06 |
| 62 | 6.62 | F 73% | −0.20 | −0.14 | 0.18 | −0.06 |
| 63 | 6.73 | F 90% | −0.14 | 0.50 | 0.21 | 0.19 |
| 64 | 6.84 | F 86% | 0.21 | 0.44 | 0.27 | 0.31 |
| 65 | 6.92 | F 76% | 0.19 | 0.62 | 0.27 | 0.36 |
| 66 | 6.99 | F 80% | 0.49 | 0.45 | 0.38 | 0.44 |
| 67 | 7.02 | F 71% | 0.02 | 1.10 | 0.11 | 0.41 |
| 68 | 7.14 | F 80% | 0.28 | 0.42 | 0.25 | 0.32 |
| 69 | 7.22 | F 90% | −0.27 | 0.35 | 0.28 | 0.12 |
| 70 | 7.41 | F 81% | 0.21 | 0.72 | 0.03 | 0.32 |
| 71 | 7.47 | F 84% | −0.01 | 0.06 | 0.40 | 0.15 |
| 72 | 7.51 | F 76% | 0.33 | 0.47 | 0.08 | 0.29 |
| 73 | 7.58 | F 74% | 0.35 | 0.36 | 0.15 | 0.29 |
| 74 | 7.60 | F 88% | 1.04 | 1.19 | 0.23 | 0.82 |
| 75 | 7.74 | F 87% | 0.71 | 0.53 | 0.18 | 0.48 |
| 76 | 7.81 | F 74% | 0.68 | 0.50 | 0.25 | 0.47 |
| 77 | 8.08 | F 71% | 0.10 | 0.19 | 0.21 | 0.17 |
| 78 | 8.10 | F 77% | 0.20 | 0.58 | 0.16 | 0.31 |
| 79 | 8.14 | F 79% | 0.42 | 0.56 | 0.33 | 0.44 |
| 80 | 8.34 | F 86% | 0.65 | 0.46 | 0.19 | 0.43 |
| 81 | 8.39 | F 78% | 0.20 | 0.53 | 0.06 | 0.27 |
| 82 | 8.58 | F 90% | 0.40 | 0.61 | 0.31 | 0.44 |
| 83 | 8.67 | F 82% | −0.43 | 0.37 | −0.12 | −0.06 |
| 84 | 8.74 | F 85% | −1.00 | 0.28 | −0.06 | −0.26 |
| 85 | 8.76 | F 83% | 0.19 | 0.58 | 0.12 | 0.30 |
| 86 | 8.98 | F 78% | −0.40 | 0.27 | 0.03 | −0.03 |
| 87 | 9.08 | F 75% | 0.36 | 0.20 | 0.05 | 0.20 |
| 88 | 9.14 | F 79% | 0.23 | 0.13 | 0.05 | 0.14 |
| 89 | 9.28 | F 80% | 0.11 | 0.32 | 0.05 | 0.16 |
| 90 | 9.34 | F 80% | 0.24 | 0.40 | 0.09 | 0.24 |
| 91 | 9.37 | F 91% | 0.38 | 0.37 | 0.12 | 0.29 |
| 92 | 9.41 | F 86% | 0.31 | 0.60 | 0.10 | 0.34 |
| 93 | 9.45 | F 88% | 0.72 | 0.69 | 0.13 | 0.51 |
| 94 | 9.51 | F 86% | 0.94 | 0.84 | 0.05 | 0.61 |
| 95 | 9.53 | F 81% | 0.64 | 0.60 | 0.17 | 0.47 |
| 96 | 9.59 | F 81% | 0.36 | 0.58 | 0.11 | 0.35 |
| 97 | 9.64 | F 80% | 0.39 | 0.30 | 0.09 | 0.26 |
| 98 | 9.72 | F 82% | 1.24 | 0.74 | 0.22 | 0.73 |
| 99 | 9.76 | F 71% | 0.00 | 0.45 | −0.01 | 0.15 |
| 100 | 9.87 | F 83% | 0.73 | 0.47 | 0.10 | 0.43 |
| 101 | 10.05 | F 78% | 0.68 | 0.58 | 0.24 | 0.50 |
| 102 | 10.09 | F 83% | 0.38 | 0.61 | 0.30 | 0.43 |
| 103 | 10.18 | F 84% | 0.77 | 0.68 | 0.02 | 0.49 |
| 104 | 10.37 | F 68% | 0.97 | 0.63 | 0.24 | 0.62 |
| 105 | 10.41 | F 76% | 1.22 | 1.02 | 0.13 | 0.79 |
| 106 | 10.52 | F 73% | 0.75 | 0.53 | 0.16 | 0.48 |
| 107 | 10.58 | F 84% | 0.26 | 0.59 | 0.14 | 0.33 |
| 108 | 10.72 | F 73% | 0.94 | 0.63 | 0.38 | 0.65 |
| 109 | 11.00 | F 66% | 0.53 | 0.75 | 0.22 | 0.50 |
| 110 | 11.11 | F 85% | 0.22 | 0.21 | 0.44 | 0.29 |
| 111 | 11.14 | F 82% | 0.31 | 0.38 | 0.37 | 0.35 |
| 112 | 11.40 | F 53% | 0.58 | 0.66 | 0.21 | 0.48 |
| 113 | 11.52 | F 66% | 1.17 | 0.53 | 0.06 | 0.59 |
| 114 | 11.60 | F 67% | 0.87 | 0.70 | 0.11 | 0.56 |
| 115 | 11.88 | F 60% | 0.59 | 0.39 | 0.27 | 0.42 |
| 116 | 11.99 | Co 59% | 1.25 | 1.31 | −0.01 | 0.85 |
| 117 | 11.99 | F 50% | 1.59 | 1.02 | 0.02 | 0.88 |
| 118 | 12.24 | Co 63% | 1.83 | 1.28 | −0.01 | 1.03 |
| 119 | 12.33 | F 71% | −0.30 | 0.07 | 0.57 | 0.11 |
| 120 | 12.65 | F 76% | 0.18 | −0.08 | 0.15 | 0.08 |
| 121 | 12.84 | F 53% | 1.25 | 0.84 | 0.01 | 0.70 |
| 122 | 13.12 | F 79% | 0.40 | 0.15 | 0.09 | 0.21 |
| 123 | 13.21 | F 82% | 0.16 | 0.77 | 0.12 | 0.35 |
| 124 | 13.57 | F 84% | 0.15 | 0.41 | 0.11 | 0.22 |
| 125 | 13.59 | F 83% | −0.21 | 0.31 | 0.22 | 0.11 |
| 126 | 14.14 | F 85% | 0.07 | 0.10 | 0.30 | 0.15 |
| 127 | 14.45 | F 86% | −0.03 | 0.37 | 0.17 | 0.17 |
| 128 | 14.48 | F 86% | 0.22 | 0.49 | 0.19 | 0.30 |
| 129 | 14.69 | F 85% | 0.31 | 0.13 | 0.13 | 0.19 |
| 130 | 14.77 | F 88% | 1.19 | 0.60 | 0.14 | 0.64 |
| 131 | 14.83 | F 80% | −0.39 | 0.15 | 0.24 | 0.00 |
| 132 | 14.97 | F 87% | 0.59 | 0.83 | 0.03 | 0.49 |
| 133 | 15.17 | F 85% | −0.05 | −0.03 | 0.22 | 0.05 |
| 134 | 15.73 | F 82% | −0.13 | 0.02 | 0.28 | 0.06 |
| 135 | 15.78 | F 80% | 0.57 | 0.30 | 0.00 | 0.29 |
| 136 | 15.80 | F 85% | −0.06 | 0.09 | 0.31 | 0.11 |
| 137 | 15.92 | F 80% | 0.00 | 0.77 | −0.11 | 0.22 |
| 138 | 16.33 | F 82% | 0.00 | −0.11 | 0.31 | 0.07 |
| 139 | 17.40 | F 83% | 0.63 | 0.27 | 0.09 | 0.33 |
| 140 | 17.51 | F 84% | 0.13 | 0.10 | 0.16 | 0.13 |
| 141 | 17.57 | F 82% | 0.05 | 0.05 | 0.30 | 0.13 |
| 142 | 18.46 | F 90% | 0.46 | 0.22 | 0.04 | 0.24 |
| 143 | 18.52 | F 96% | 0.34 | 0.27 | 0.08 | 0.23 |
| 144 | 19.15 | F 87% | 0.25 | 0.03 | 0.00 | 0.09 |
| 145 | 19.23 | F 90% | 0.24 | 0.02 | −0.04 | 0.07 |
| 146 | 19.73 | F 97% | 0.17 | 0.08 | 0.02 | 0.09 |
| 147 | 20.83 | F 95% | 0.03 | 0.04 | 0.01 | 0.02 |
| 148 | 20.89 | F 95% | 0.03 | 0.02 | 0.10 | 0.05 |
| 149 | 21.69 | F 77% | 0.11 | 0.07 | 0.09 | 0.09 |
| 150 | 22.07 | F 76% | 0.13 | 0.06 | 0.15 | 0.11 |
| 151 | 23.04 | F 63% | −0.03 | −0.11 | 0.05 | −0.03 |
| 152 | 23.25 | F 68% | −0.01 | 0.01 | 0.12 | 0.04 |
| 153 | 23.42 | F 72% | 0.01 | 0.02 | 0.06 | 0.03 |
| 154 | 23.59 | F 67% | −0.05 | 0.03 | 0.09 | 0.03 |
| 155 | 23.87 | F 73% | 0.04 | 0.04 | 0.13 | 0.07 |
| 156 | 24.85 | F 56% | 0.08 | 0.07 | 0.00 | 0.05 |

Over the whole mesh, with the branches numbered by frequency at each wave vector:

| Branch | Range (THz) | Mean γ | Its standard deviation | Heat capacity at 300 K (k) | Mostly |
| --- | --- | --- | --- | --- | --- |
| 1 | 0.18 to 1.35 | 3.69 | 1.68 | 0.998 | F 60% |
| 2 | 0.29 to 1.44 | 2.61 | 1.32 | 0.997 | F 64% |
| 3 | 0.56 to 1.53 | 2.61 | 0.81 | 0.996 | F 65% |
| 4 | 1.09 to 1.69 | 1.97 | 0.48 | 0.995 | F 65% |
| 5 | 1.16 to 1.90 | 1.35 | 0.47 | 0.994 | F 63% |
| 6 | 1.36 to 1.98 | 1.48 | 0.35 | 0.994 | F 64% |
| 7 | 1.46 to 2.09 | 1.53 | 0.25 | 0.993 | F 68% |
| 8 | 1.73 to 2.25 | 1.48 | 0.26 | 0.992 | F 70% |
| 9 | 1.88 to 2.39 | 1.27 | 0.38 | 0.990 | F 67% |
| 10 | 1.99 to 2.44 | 1.38 | 0.31 | 0.990 | F 69% |
| 11 | 2.08 to 2.52 | 1.15 | 0.25 | 0.988 | F 74% |
| 12 | 2.28 to 2.67 | 1.05 | 0.28 | 0.987 | F 66% |
| 13 | 2.39 to 2.72 | 0.97 | 0.25 | 0.986 | F 63% |
| 14 | 2.52 to 2.87 | 1.01 | 0.28 | 0.985 | F 64% |
| 15 | 2.63 to 3.07 | 0.87 | 0.28 | 0.983 | F 72% |
| 16 | 2.77 to 3.12 | 0.80 | 0.21 | 0.982 | F 75% |
| 17 | 2.80 to 3.17 | 0.91 | 0.24 | 0.981 | F 77% |
| 18 | 2.90 to 3.28 | 0.80 | 0.19 | 0.980 | F 74% |
| 19 | 3.01 to 3.36 | 0.79 | 0.21 | 0.979 | F 74% |
| 20 | 3.10 to 3.44 | 0.74 | 0.17 | 0.977 | F 75% |
| 21 | 3.15 to 3.56 | 0.86 | 0.19 | 0.976 | F 74% |
| 22 | 3.26 to 3.64 | 0.80 | 0.22 | 0.975 | F 73% |
| 23 | 3.39 to 3.78 | 0.80 | 0.27 | 0.973 | F 73% |
| 24 | 3.47 to 3.86 | 0.76 | 0.19 | 0.972 | F 74% |
| 25 | 3.55 to 3.89 | 0.87 | 0.20 | 0.971 | F 75% |
| 26 | 3.60 to 3.98 | 0.84 | 0.19 | 0.969 | F 74% |
| 27 | 3.67 to 4.09 | 0.82 | 0.23 | 0.968 | F 76% |
| 28 | 3.74 to 4.16 | 0.86 | 0.16 | 0.967 | F 76% |
| 29 | 3.93 to 4.22 | 0.76 | 0.23 | 0.965 | F 73% |
| 30 | 4.07 to 4.33 | 0.64 | 0.27 | 0.963 | F 74% |
| 31 | 4.13 to 4.41 | 0.81 | 0.46 | 0.961 | F 80% |
| 32 | 4.28 to 4.48 | 0.53 | 0.20 | 0.960 | F 75% |
| 33 | 4.34 to 4.52 | 0.49 | 0.19 | 0.959 | F 77% |
| 34 | 4.46 to 4.60 | 0.49 | 0.13 | 0.958 | F 76% |
| 35 | 4.52 to 4.67 | 0.43 | 0.19 | 0.956 | F 75% |
| 36 | 4.64 to 4.76 | 0.37 | 0.14 | 0.954 | F 76% |
| 37 | 4.70 to 4.83 | 0.46 | 0.09 | 0.953 | F 75% |
| 38 | 4.76 to 4.88 | 0.48 | 0.08 | 0.951 | F 77% |
| 39 | 4.86 to 4.95 | 0.47 | 0.10 | 0.950 | F 79% |
| 40 | 4.92 to 5.01 | 0.43 | 0.10 | 0.949 | F 81% |
| 41 | 5.00 to 5.10 | 0.34 | 0.18 | 0.947 | F 82% |
| 42 | 5.08 to 5.18 | 0.41 | 0.10 | 0.946 | F 78% |
| 43 | 5.13 to 5.27 | 0.37 | 0.09 | 0.944 | F 79% |
| 44 | 5.21 to 5.35 | 0.31 | 0.15 | 0.943 | F 79% |
| 45 | 5.27 to 5.50 | 0.27 | 0.15 | 0.941 | F 76% |
| 46 | 5.31 to 5.54 | 0.23 | 0.17 | 0.940 | F 75% |
| 47 | 5.42 to 5.62 | 0.16 | 0.16 | 0.938 | F 77% |
| 48 | 5.45 to 5.66 | 0.19 | 0.12 | 0.936 | F 75% |
| 49 | 5.53 to 5.73 | 0.23 | 0.11 | 0.935 | F 74% |
| 50 | 5.61 to 5.84 | 0.29 | 0.10 | 0.933 | F 75% |
| 51 | 5.73 to 5.86 | 0.19 | 0.09 | 0.931 | F 77% |
| 52 | 5.79 to 5.92 | 0.21 | 0.09 | 0.930 | F 76% |
| 53 | 5.88 to 6.07 | 0.24 | 0.13 | 0.928 | F 78% |
| 54 | 5.94 to 6.10 | 0.19 | 0.12 | 0.926 | F 75% |
| 55 | 6.01 to 6.15 | 0.17 | 0.10 | 0.925 | F 74% |
| 56 | 6.09 to 6.21 | 0.07 | 0.08 | 0.923 | F 76% |
| 57 | 6.16 to 6.26 | 0.20 | 0.07 | 0.922 | F 79% |
| 58 | 6.19 to 6.34 | 0.26 | 0.06 | 0.920 | F 79% |
| 59 | 6.32 to 6.42 | 0.23 | 0.06 | 0.918 | F 80% |
| 60 | 6.38 to 6.56 | 0.20 | 0.11 | 0.916 | F 78% |
| 61 | 6.44 to 6.61 | 0.23 | 0.15 | 0.914 | F 78% |
| 62 | 6.51 to 6.71 | 0.29 | 0.12 | 0.912 | F 81% |
| 63 | 6.66 to 6.77 | 0.30 | 0.10 | 0.909 | F 81% |
| 64 | 6.70 to 6.84 | 0.30 | 0.08 | 0.907 | F 80% |
| 65 | 6.80 to 6.94 | 0.30 | 0.07 | 0.905 | F 79% |
| 66 | 6.87 to 7.00 | 0.28 | 0.08 | 0.904 | F 79% |
| 67 | 6.93 to 7.08 | 0.30 | 0.06 | 0.902 | F 81% |
| 68 | 6.99 to 7.18 | 0.35 | 0.06 | 0.899 | F 82% |
| 69 | 7.08 to 7.26 | 0.24 | 0.08 | 0.897 | F 83% |
| 70 | 7.14 to 7.39 | 0.27 | 0.12 | 0.895 | F 82% |
| 71 | 7.20 to 7.48 | 0.37 | 0.10 | 0.893 | F 83% |
| 72 | 7.31 to 7.57 | 0.40 | 0.09 | 0.889 | F 84% |
| 73 | 7.46 to 7.65 | 0.35 | 0.08 | 0.886 | F 81% |
| 74 | 7.52 to 7.76 | 0.46 | 0.14 | 0.884 | F 84% |
| 75 | 7.72 to 7.84 | 0.38 | 0.07 | 0.880 | F 85% |
| 76 | 7.83 to 8.02 | 0.35 | 0.07 | 0.876 | F 86% |
| 77 | 7.92 to 8.13 | 0.41 | 0.08 | 0.873 | F 86% |
| 78 | 8.01 to 8.23 | 0.36 | 0.10 | 0.870 | F 84% |
| 79 | 8.13 to 8.31 | 0.38 | 0.13 | 0.867 | F 83% |
| 80 | 8.23 to 8.38 | 0.35 | 0.15 | 0.865 | F 83% |
| 81 | 8.36 to 8.54 | 0.37 | 0.06 | 0.861 | F 80% |
| 82 | 8.41 to 8.62 | 0.34 | 0.09 | 0.859 | F 83% |
| 83 | 8.57 to 8.68 | 0.44 | 0.15 | 0.855 | F 84% |
| 84 | 8.60 to 8.79 | 0.48 | 0.11 | 0.853 | F 84% |
| 85 | 8.70 to 9.00 | 0.45 | 0.16 | 0.849 | F 83% |
| 86 | 8.83 to 9.05 | 0.27 | 0.15 | 0.845 | F 82% |
| 87 | 8.98 to 9.19 | 0.29 | 0.06 | 0.841 | F 79% |
| 88 | 9.04 to 9.27 | 0.31 | 0.08 | 0.839 | F 81% |
| 89 | 9.09 to 9.31 | 0.35 | 0.11 | 0.837 | F 83% |
| 90 | 9.14 to 9.33 | 0.30 | 0.07 | 0.835 | F 84% |
| 91 | 9.29 to 9.40 | 0.25 | 0.07 | 0.833 | F 84% |
| 92 | 9.33 to 9.44 | 0.28 | 0.09 | 0.831 | F 85% |
| 93 | 9.38 to 9.48 | 0.27 | 0.06 | 0.830 | F 87% |
| 94 | 9.42 to 9.53 | 0.29 | 0.07 | 0.828 | F 86% |
| 95 | 9.50 to 9.65 | 0.36 | 0.09 | 0.826 | F 83% |
| 96 | 9.57 to 9.73 | 0.39 | 0.11 | 0.824 | F 82% |
| 97 | 9.60 to 9.77 | 0.24 | 0.14 | 0.821 | F 84% |
| 98 | 9.73 to 9.89 | 0.30 | 0.12 | 0.818 | F 84% |
| 99 | 9.80 to 9.94 | 0.34 | 0.09 | 0.816 | F 84% |
| 100 | 9.88 to 10.05 | 0.35 | 0.08 | 0.813 | F 82% |
| 101 | 9.96 to 10.12 | 0.38 | 0.09 | 0.810 | F 82% |
| 102 | 10.02 to 10.20 | 0.39 | 0.08 | 0.808 | F 81% |
| 103 | 10.18 to 10.43 | 0.37 | 0.08 | 0.802 | F 79% |
| 104 | 10.28 to 10.50 | 0.35 | 0.10 | 0.798 | F 77% |
| 105 | 10.37 to 10.64 | 0.37 | 0.16 | 0.794 | F 75% |
| 106 | 10.44 to 10.77 | 0.40 | 0.15 | 0.790 | F 77% |
| 107 | 10.52 to 10.97 | 0.43 | 0.10 | 0.785 | F 70% |
| 108 | 10.75 to 11.04 | 0.47 | 0.10 | 0.781 | F 70% |
| 109 | 10.94 to 11.17 | 0.49 | 0.12 | 0.776 | F 67% |
| 110 | 11.06 to 11.26 | 0.43 | 0.10 | 0.773 | F 68% |
| 111 | 11.15 to 11.48 | 0.53 | 0.16 | 0.767 | F 67% |
| 112 | 11.27 to 11.62 | 0.63 | 0.17 | 0.762 | F 62% |
| 113 | 11.50 to 11.90 | 0.67 | 0.13 | 0.754 | F 58% |
| 114 | 11.59 to 12.03 | 0.59 | 0.13 | 0.749 | F 59% |
| 115 | 11.78 to 12.24 | 0.67 | 0.14 | 0.743 | F 57% |
| 116 | 11.91 to 12.29 | 0.68 | 0.14 | 0.739 | F 56% |
| 117 | 11.99 to 12.44 | 0.76 | 0.16 | 0.735 | F 54% |
| 118 | 12.19 to 12.51 | 0.63 | 0.16 | 0.730 | F 55% |
| 119 | 12.36 to 12.72 | 0.47 | 0.18 | 0.722 | F 62% |
| 120 | 12.52 to 12.89 | 0.49 | 0.17 | 0.716 | F 62% |
| 121 | 12.74 to 13.10 | 0.45 | 0.12 | 0.709 | F 68% |
| 122 | 12.99 to 13.25 | 0.30 | 0.10 | 0.701 | F 76% |
| 123 | 13.18 to 13.59 | 0.28 | 0.09 | 0.693 | F 81% |
| 124 | 13.40 to 13.69 | 0.22 | 0.12 | 0.686 | F 83% |
| 125 | 13.51 to 13.93 | 0.20 | 0.10 | 0.679 | F 84% |
| 126 | 13.71 to 14.16 | 0.29 | 0.10 | 0.671 | F 86% |
| 127 | 14.17 to 14.43 | 0.23 | 0.13 | 0.659 | F 85% |
| 128 | 14.32 to 14.59 | 0.26 | 0.10 | 0.653 | F 86% |
| 129 | 14.42 to 14.72 | 0.34 | 0.13 | 0.648 | F 86% |
| 130 | 14.58 to 14.94 | 0.49 | 0.17 | 0.639 | F 86% |
| 131 | 14.84 to 15.07 | 0.29 | 0.13 | 0.635 | F 85% |
| 132 | 14.94 to 15.25 | 0.10 | 0.08 | 0.628 | F 84% |
| 133 | 15.18 to 15.60 | 0.09 | 0.03 | 0.619 | F 82% |
| 134 | 15.45 to 15.76 | 0.13 | 0.05 | 0.610 | F 81% |
| 135 | 15.55 to 15.83 | 0.13 | 0.04 | 0.604 | F 77% |
| 136 | 15.79 to 15.93 | 0.16 | 0.05 | 0.600 | F 77% |
| 137 | 15.95 to 16.68 | 0.09 | 0.04 | 0.579 | F 78% |
| 138 | 16.37 to 17.07 | 0.21 | 0.08 | 0.566 | F 84% |
| 139 | 17.20 to 17.61 | 0.24 | 0.08 | 0.546 | F 88% |
| 140 | 17.35 to 17.70 | 0.23 | 0.05 | 0.541 | F 90% |
| 141 | 17.52 to 18.12 | 0.15 | 0.07 | 0.527 | F 86% |
| 142 | 18.16 to 18.44 | 0.16 | 0.07 | 0.513 | F 90% |
| 143 | 18.28 to 18.55 | 0.17 | 0.07 | 0.508 | F 93% |
| 144 | 18.36 to 19.06 | 0.11 | 0.06 | 0.500 | F 90% |
| 145 | 18.77 to 19.48 | 0.05 | 0.03 | 0.483 | F 91% |
| 146 | 19.10 to 19.73 | 0.08 | 0.01 | 0.469 | F 93% |
| 147 | 20.72 to 20.82 | 0.01 | 0.00 | 0.428 | F 94% |
| 148 | 20.78 to 20.89 | 0.04 | 0.01 | 0.426 | F 94% |
| 149 | 21.70 to 21.76 | 0.09 | 0.00 | 0.398 | F 77% |
| 150 | 21.78 to 22.05 | 0.11 | 0.00 | 0.393 | F 76% |
| 151 | 23.08 to 23.31 | 0.00 | 0.02 | 0.353 | F 71% |
| 152 | 23.27 to 23.44 | 0.03 | 0.01 | 0.349 | F 71% |
| 153 | 23.42 to 23.68 | 0.03 | 0.01 | 0.344 | F 69% |
| 154 | 23.60 to 24.06 | 0.06 | 0.02 | 0.337 | F 66% |
| 155 | 23.85 to 24.50 | 0.06 | 0.02 | 0.325 | F 64% |
| 156 | 24.42 to 24.83 | 0.06 | 0.02 | 0.314 | F 59% |

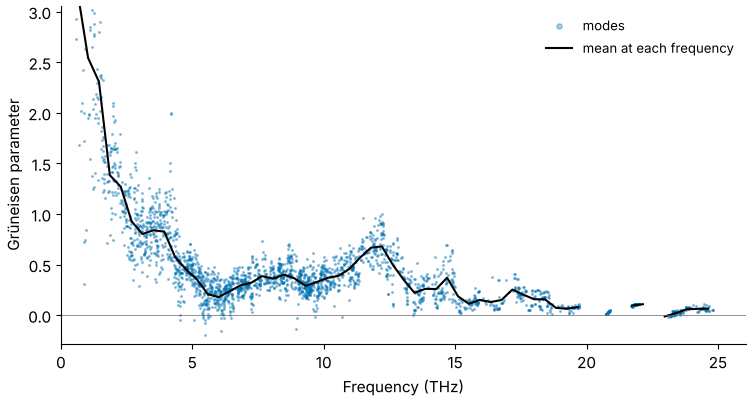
The volume Grüneisen parameters of 2,500 modes of S2 picked at random from the mesh, of which 17 lie outside the plot. A positive one softens as the crystal swells. Modes with a negative one hold 1.2% of the heat capacity at 300 K.

#### Expansion to first order

Warming at a fixed cell builds up a thermal pressure, positive in compression, whose slope with temperature is Σ c·γᵢ/V over the modes, where c is a mode's heat capacity. Letting the cell yield turns that into α = S·Σ c·γ/V. At 300 K, Cv = 2.4398 k per atom and V = 13.200 Å³ per atom, so Cv/V = 2.5519 MPa/K.

| Direction | γ, weighted by heat capacity | Thermal pressure's slope (MPa/K) | α (10⁻⁶/K) |
| --- | --- | --- | --- |
| xx | 0.434 | 1.109 | 1.62 |
| yy | 0.673 | 1.717 | 28.35 |
| zz | 0.502 | 1.281 | 44.39 |
| yz | 0.061 | 0.156 | 10.91 |
| xz | 0.014 | 0.036 | −5.94 |
| xy | −0.011 | −0.028 | −0.27 |

The first three add up to a volume coefficient of 74.4×10⁻⁶/K, and the shears are engineering strains. The tensor's principal values are 1.4, 26.7, 46.3×10⁻⁶/K. Zero-point motion alone swells the static cell by 1.04% in volume. The heat capacity at constant pressure adds T·V·α·C·α, which is 0.0312 k per atom at 300 K.

| T (K) | γ = αBV/Cv | α along a (10⁻⁶/K) | along b | along c | α volume | Volume over the static one (%) | Cp (J/(K mol of atoms)) |
| --- | --- | --- | --- | --- | --- | --- | --- |
| 30 | 1.835 | −0.64 | 6.12 | 14.00 | 19.56 | 1.068 | 1.538 |
| 40 | 1.496 | −0.86 | 8.59 | 19.07 | 26.90 | 1.091 | 2.596 |
| 50 | 1.267 | −0.99 | 10.72 | 23.18 | 33.01 | 1.121 | 3.762 |
| 75 | 0.945 | −1.04 | 15.04 | 30.24 | 44.30 | 1.219 | 6.781 |
| 100 | 0.788 | −0.79 | 18.39 | 34.56 | 52.14 | 1.340 | 9.573 |
| 125 | 0.701 | −0.39 | 20.98 | 37.43 | 57.93 | 1.478 | 11.970 |
| 150 | 0.647 | 0.04 | 22.97 | 39.46 | 62.32 | 1.628 | 13.972 |
| 200 | 0.584 | 0.76 | 25.67 | 42.08 | 68.30 | 1.956 | 17.000 |
| 250 | 0.549 | 1.26 | 27.31 | 43.65 | 71.99 | 2.307 | 19.084 |
| 300 | 0.528 | 1.61 | 28.35 | 44.65 | 74.36 | 2.674 | 20.545 |
| 350 | 0.514 | 1.85 | 29.04 | 45.32 | 75.96 | 3.050 | 21.597 |
| 400 | 0.505 | 2.02 | 29.52 | 45.79 | 77.08 | 3.433 | 22.375 |
| 450 | 0.498 | 2.14 | 29.86 | 46.13 | 77.89 | 3.820 | 22.966 |
| 500 | 0.493 | 2.23 | 30.12 | 46.38 | 78.49 | 4.211 | 23.427 |
| 600 | 0.486 | 2.36 | 30.46 | 46.73 | 79.30 | 5.000 | 24.097 |
| 700 | 0.482 | 2.44 | 30.67 | 46.94 | 79.80 | 5.796 | 24.562 |

Under 30 K the mesh is too coarse for the few modes that count. By 800 K the strain from warming has passed 1.7% in the mean or 3% in one direction, and a theory of first order gives no value.

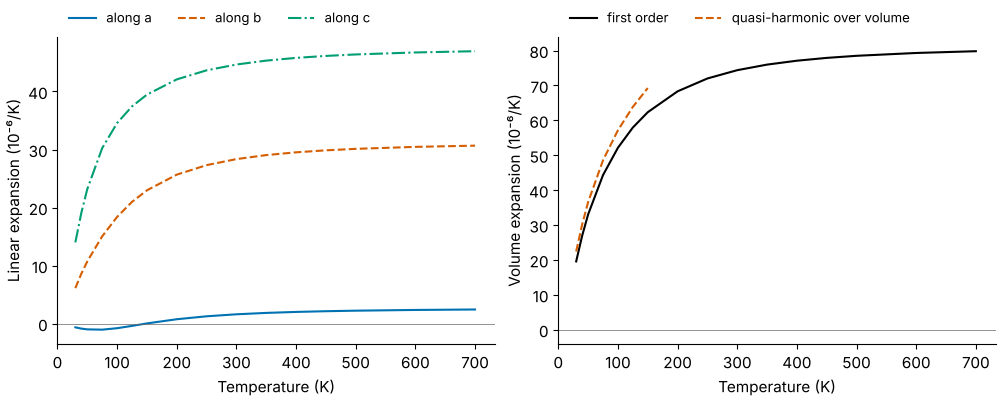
The coefficients of thermal expansion of S2, along the conventional cell's axes to first order (left) and of its volume (right). The first-order curves end before the strain from warming passes 1.7% in the mean or 3% in one direction. The quasi-harmonic curve ends where its least free energy leaves the volumes in the fit, or at 1,000 K.

#### The quasi-harmonic approximation over volume

At each of these volumes the cell's shape and the atoms were relaxed in the static potential, and the phonons were calculated again. Energies are in meV per atom, the static one being measured from the static minimum.

| Change (%) | Volume (Å³/atom) | Static energy | Static pressure (GPa) | Lowest mode (THz) | Mean (THz) | Phonons' free energy at 0 K | 300 K | 600 K | 900 K | In the fit |
| --- | --- | --- | --- | --- | --- | --- | --- | --- | --- | --- |
| −3.5 | 12.738 | 1.11 | 0.837 | 0.25 | 9.346 | 57.98 | 24.71 | −71.97 | −206.33 | yes |
| −2.0 | 12.936 | 0.33 | 0.429 | 0.23 | 9.298 | 57.68 | 24.02 | −73.23 | −208.18 | yes |
| −1.0 | 13.068 | 0.08 | 0.198 | 0.20 | 9.268 | 57.49 | 23.58 | −74.05 | −209.40 | yes |
| 0.0 | 13.200 | 0.00 | 0.000 | 0.18 | 9.241 | 57.33 | 23.17 | −74.82 | −210.53 | yes |
| 1.0 | 13.332 | 0.07 | −0.164 | 0.15 | 9.218 | 57.18 | 22.78 | −75.54 | −211.61 | yes |
| 2.0 | 13.464 | 0.26 | −0.294 | 0.11 | 9.198 | 57.06 | 22.43 | −76.20 | −212.58 | yes |
| 3.5 | 13.662 | 0.72 | −0.427 | 0.14i | 9.175 | 56.92 | 22.10 | −76.80 | −213.42 | no |
| 5.0 | 13.860 | 1.29 | −0.490 | 0.29i | 9.162 | 56.83 | 21.86 | −77.21 | −214.01 | no |
| 7.0 | 14.124 | 1.94 | −0.392 | 0.34i | 9.177 | 56.93 | 22.15 | −76.65 | −213.16 | no |
| 9.5 | 14.454 | 2.52 | −0.228 | 0.41i | 9.194 | 57.04 | 22.27 | −76.46 | −212.91 | no |

Modes that are imaginary or under 0.1 THz are left out of the sums, and take their entropy with them. So the fit uses the longest run of volumes round the static one in which a real lowest mode keeps a third of its frequency, the share that is left out changes by under 0.05%, the cell relaxed, and the results lie on smooth curves.

The static energy is fitted by a third-order Birch–Murnaghan curve, which gives the calculated pressures within 0.01 GPa, and the phonons' free energy by a parabola, which misses it at 300 K by at most 0.010 meV per atom. Their sum F is least at the equilibrium volume. There B = V·∂²F/∂V², α = (∂s/∂V)/B with s the entropy, and Cp = Cv + T·V·B·α².

| T (K) | Volume (Å³/atom) | B (GPa) | α volume (10⁻⁶/K) | The same to first order | Cp (J/(K mol of atoms)) |
| --- | --- | --- | --- | --- | --- |
| 0 | 13.3336 | 17.2 | 0.0 | 0.0 | 0.000 |
| 50 | 13.3454 | 16.8 | 36.6 | 33.0 | 3.804 |
| 75 | 13.3597 | 16.5 | 48.5 | 44.3 | 6.826 |
| 100 | 13.3773 | 16.2 | 57.1 | 52.1 | 9.619 |
| 125 | 13.3977 | 15.8 | 63.8 | 57.9 | 12.017 |
| 150 | 13.4200 | 15.4 | 69.2 | 62.3 | 14.019 |

By 200 K the least free energy has left the volumes in the fit, and no value is given.

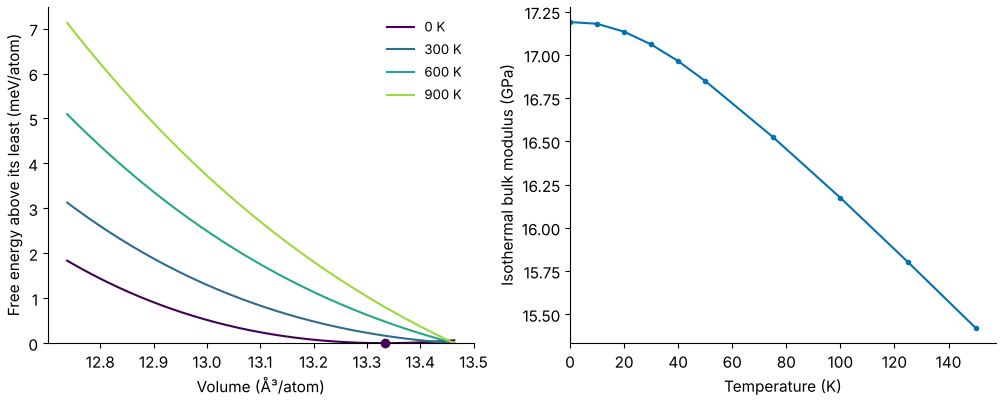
The fitted quasi-harmonic free energy of S2 against volume, each curve measured from its own lowest value, with a dot on each minimum that lies inside the range (left). The bulk modulus is the curvature at the minimum (right).

#### Error bars

The first-order calculation was repeated with a supercell of 208 atoms, a mesh of 8×4×4 and strains of ±1.0%. Its lowest mode is 0.18 THz. At 300 K the two runs give the following.

| Run | α along a (10⁻⁶/K) | along b | along c | α volume | γ = αBV/Cv | Static B (GPa) | Cp (J/(K mol of atoms)) | Entropy (J/(K mol of atoms)) |
| --- | --- | --- | --- | --- | --- | --- | --- | --- |
| Main | 1.61 | 28.35 | 44.65 | 74.36 | 0.53 | 18.13 | 20.55 | 23.14 |
| Repeated | 2.10 | 29.05 | 45.34 | 76.85 | 0.55 | 18.15 | 20.56 | 23.19 |

The route over volume ends at 150 K, so the two theories' difference there is carried to 300 K in proportion to the temperature.

| Value | Source | Arithmetic | Change |
| --- | --- | --- | --- |
| Volume expansion, first order (10⁻⁶/K) | supercell, mesh and strain | 76.85 − 74.36 | 2.49 |
| Volume expansion, first order (10⁻⁶/K) | the two theories | (69.25 − 62.32) × 300/150 | 13.86 |
| Grüneisen parameter, αBV/Cv | supercell, mesh and strain | 0.55 − 0.53 | 0.02 |
| Grüneisen parameter, αBV/Cv | the two theories | 13.86 × 0.0071, which is BV/Cv in 10⁶ K | 0.10 |
| Cp (J/(K mol of atoms)) | supercell, mesh and strain | 20.56 − 20.55 | 0.01 |
| Cp (J/(K mol of atoms)) | the expansion's bar | 2 × 14.08/74.36 × 0.26, which is Cp − Cv | 0.10 |
| Vibrational entropy (J/(K mol of atoms)) | supercell, mesh and strain | 23.19 − 23.14 | 0.05 |
| Static bulk modulus (GPa) | supercell, mesh and strain | 18.15 − 18.13 | 0.02 |

A value's bar is the root of the sum of the squares of its changes, and at least one in the last place that is printed.

### The polymorph's values

| At 300 K | Value | Error bar | The bar covers |
| --- | --- | --- | --- |
| Volume expansion, first order (10⁻⁶/K) | 74.4 | ±14.1 | supercell, mesh and strain; the two theories |
| Grüneisen parameter, αBV/Cv | 0.53 | ±0.10 | supercell, mesh and strain; the two theories |
| Cp (J/(K mol of atoms)) | 20.55 | ±0.10 | supercell, mesh and strain; the expansion's bar |
| Vibrational entropy (J/(K mol of atoms)) | 23.14 | ±0.05 | supercell, mesh and strain |
| Static bulk modulus (GPa) | 18.1 | ±0.1 | supercell, mesh and strain |
| Cp (J/(g K)) | 0.736 | ±0.004 | supercell, mesh and strain; the expansion's bar |
| Debye temperature of the hot limit, from the mean square frequency (K) | 672 | not calculated | nothing |

The linear expansion of S2 at 300 K, to first order and in 10⁻⁶/K, is:

| Run | Along a | Along b | Along c | Least principal value | Middle | Greatest |
| --- | --- | --- | --- | --- | --- | --- |
| Main | 1.6 | 28.4 | 44.6 | 1.4 | 26.7 | 46.3 |
| Repeated with other settings | 2.1 | 29.1 | 45.3 | 1.7 | 27.9 | 47.3 |

As a test, six supercells were drawn from the harmonic phonons' own distribution of displacements, with zero-point motion. This is the rms force that the harmonic constants miss in them, as a share of the whole, at the first of 100, 300 and 600 K where it passes 40%. A large share need not shift an element's mean frequency much.

| T (K) | All atoms of S2 | F | V | Co |
| --- | --- | --- | --- | --- |
| 600 | 47% | 49% | 48% | 42% |

No bar covers anharmonicity beyond the quasi-harmonic level or the functional's error. The potential has no spins, so magnetic order, its heat capacity and its coupling to the lattice are left out. In S2 47% of the rms force at 600 K isn't harmonic, so its values at that temperature and above are rough. No separate long-range electric term is added to the phonons, so the splitting of longitudinal from transverse optical modes is missing at Γ and rough near it. Values above room temperature assume that the phase survives.

## Inelastic neutron scattering of polymorph S2

The phonons here are calculated in the learned interatomic potential that was used for the structure search.

A neutron that creates a phonon loses that phonon's energy, so the scattering at each momentum transfer Q maps the spectrum. For one mode of angular frequency ω and eigenvector e, the strength is |Σ b·exp(−Q·U·Q/2)·(Q·e)/√m|²·(n + 1)·ħ/(2ω). Σ runs over the primitive cell's N atoms, b is the natural element's coherent scattering length in pymatgen's table, U the atom's mean square displacement, m its mass and n the mode's occupation. The dynamical matrix is taken at Q with the atoms' positions in its phases, so e already holds the phase factor through which the atoms interfere. S(Q, E) is the sum of the strengths in an energy bin, averaged over the directions of Q, and divided by N and by the bin's width. Modes under 0.1 THz are left out.

### Polymorph S2

The phonons are the learned potential's, from a supercell of 416 atoms. In each of 40 shells of Q, 0.25 1/Å thick, 100 vectors were drawn at random. The table gives S(Q, E) in thousandths of fm² per meV and atom, averaged over ranges of Q in 1/Å. Empty rows are skipped. Below the optical modes the scattering comes from few of the vectors, and is the least sure. Warming fills the low modes, but its thermal factor also weakens every one-phonon line, so the warm spectrum can lie under the cold one at high energies.

| Energy (meV) | 20 K, Q 0 to 2 | 20 K, Q 2 to 4 | 20 K, Q 4 to 6 | 20 K, Q 6 to 8 | 20 K, Q 8 to 10 | 300 K, Q 2 to 10 |
| --- | --- | --- | --- | --- | --- | --- |
| 0.0 to 2.6 | 1.1 | 15.6 | 39.0 | 63.1 | 59.0 | 230.3 |
| 2.6 to 5.2 | 1.2 | 20.4 | 52.7 | 100.6 | 125.4 | 189.7 |
| 5.2 to 7.8 | 2.6 | 40.2 | 93.7 | 160.6 | 203.7 | 196.9 |
| 7.8 to 10.4 | 1.6 | 34.0 | 80.8 | 126.3 | 175.2 | 135.9 |
| 10.4 to 13.0 | 1.8 | 30.7 | 76.3 | 127.0 | 171.5 | 116.7 |
| 13.0 to 15.6 | 1.8 | 28.2 | 69.5 | 118.4 | 160.8 | 100.8 |
| 15.6 to 18.2 | 1.6 | 25.4 | 61.4 | 105.0 | 137.3 | 87.6 |
| 18.2 to 20.8 | 1.9 | 28.1 | 69.1 | 117.8 | 163.0 | 94.1 |
| 20.8 to 23.4 | 1.7 | 25.0 | 60.0 | 108.6 | 144.0 | 78.6 |
| 23.4 to 26.1 | 2.2 | 21.5 | 53.5 | 92.5 | 126.9 | 60.4 |
| 26.1 to 28.7 | 2.2 | 17.7 | 43.3 | 77.4 | 107.4 | 47.8 |
| 28.7 to 31.3 | 2.1 | 15.6 | 37.5 | 67.2 | 93.0 | 41.8 |
| 31.3 to 33.9 | 1.7 | 10.8 | 27.5 | 48.2 | 70.7 | 30.0 |
| 33.9 to 36.5 | 2.1 | 11.6 | 30.7 | 53.3 | 77.9 | 31.6 |
| 36.5 to 39.1 | 2.7 | 12.9 | 33.2 | 59.4 | 85.7 | 29.5 |
| 39.1 to 41.7 | 2.9 | 12.5 | 32.2 | 58.0 | 83.7 | 28.9 |
| 41.7 to 44.3 | 1.5 | 7.1 | 18.6 | 32.9 | 47.0 | 17.8 |
| 44.3 to 46.9 | 1.0 | 5.5 | 14.1 | 25.7 | 36.7 | 14.1 |
| 46.9 to 49.5 | 0.6 | 3.7 | 9.5 | 17.4 | 24.9 | 9.7 |
| 49.5 to 52.1 | 0.6 | 3.7 | 9.5 | 16.3 | 25.1 | 9.6 |
| 52.1 to 54.7 | 0.6 | 3.5 | 9.2 | 15.6 | 23.2 | 8.9 |
| 54.7 to 57.3 | 0.6 | 3.3 | 9.4 | 16.1 | 24.3 | 8.9 |
| 57.3 to 59.9 | 0.6 | 3.3 | 8.3 | 13.6 | 20.5 | 7.6 |
| 59.9 to 62.5 | 0.7 | 3.8 | 9.8 | 16.7 | 26.5 | 9.5 |
| 62.5 to 65.1 | 0.6 | 2.9 | 7.6 | 12.5 | 19.8 | 6.7 |
| 65.1 to 67.7 | 0.4 | 1.8 | 4.8 | 8.1 | 14.0 | 4.7 |
| 67.7 to 70.3 | 0.3 | 1.3 | 3.3 | 5.9 | 8.9 | 3.1 |
| 70.3 to 72.9 | 0.6 | 1.9 | 5.3 | 9.4 | 15.2 | 5.2 |
| 72.9 to 75.5 | 0.4 | 1.4 | 3.6 | 6.6 | 10.3 | 3.6 |
| 75.5 to 78.2 | 0.7 | 2.0 | 5.6 | 9.9 | 16.2 | 5.5 |
| 78.2 to 80.8 | 0.4 | 1.0 | 2.8 | 5.4 | 8.1 | 2.8 |
| 80.8 to 83.4 | 0.2 | 0.4 | 1.2 | 2.3 | 3.9 | 1.3 |
| 83.4 to 86.0 | 0.1 | 0.5 | 1.4 | 2.4 | 3.2 | 0.7 |
| 86.0 to 88.6 | 0.3 | 1.0 | 2.8 | 4.9 | 6.8 | 1.4 |
| 88.6 to 91.2 | 0.2 | 1.4 | 3.1 | 5.8 | 8.2 | 1.9 |
| 91.2 to 93.8 | 0.0 | 0.0 | 0.0 | 0.0 | 0.0 | 0.0 |
| 93.8 to 96.4 | 0.1 | 0.6 | 1.5 | 2.6 | 3.6 | 0.7 |
| 96.4 to 99.0 | 0.3 | 1.7 | 4.1 | 7.1 | 9.7 | 1.9 |
| 99.0 to 101.6 | 0.1 | 0.6 | 1.5 | 2.5 | 3.4 | 0.7 |
| 101.6 to 104.2 | 0.0 | 0.3 | 0.7 | 1.3 | 1.9 | 0.4 |

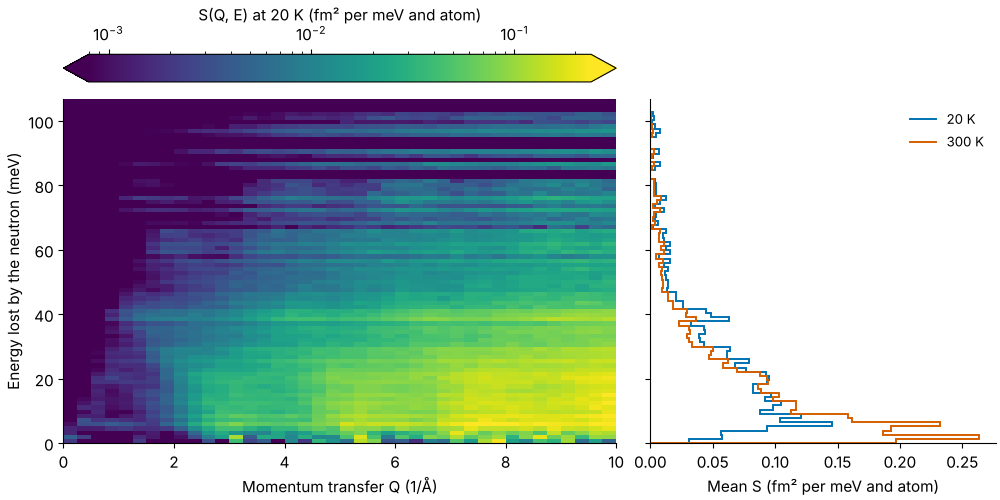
The coherent one-phonon scattering by a powder of S2 at 20 K (left, on a logarithmic scale), and its mean over Q from 2 to 10 1/Å at two temperatures (right). The speckle comes from sampling 100 vectors in each shell of Q.

These are the peaks of the mean spectrum at 20 K. A peak is a bin, 1.30 meV wide, that stands over three combined standard errors above the dip between it and any higher one. The search starts after the first bin that lies wholly above 0.1 THz, and at most the ten highest are listed.

| Energy (meV) | THz | S (fm² per meV and atom) | Standard error of S over ten batches of directions |
| --- | --- | --- | --- |
| 5.9 | 1.42 | 0.1453 | ±0.0030 |
| 8.5 | 2.05 | 0.1207 | ±0.0016 |
| 12.4 | 2.99 | 0.1048 | ±0.0010 |
| 20.2 | 4.88 | 0.0953 | ±0.0014 |
| 25.4 | 6.14 | 0.0794 | ±0.0008 |
| 34.5 | 8.35 | 0.0435 | ±0.0007 |
| 38.4 | 9.29 | 0.0627 | ±0.0008 |
| 56.7 | 13.70 | 0.0159 | ±0.0003 |
| 59.3 | 14.33 | 0.0161 | ±0.0004 |
| 61.9 | 14.96 | 0.0159 | ±0.0004 |

### Limits

As a test, six supercells were drawn from the harmonic phonons' own distribution of displacements, with zero-point motion. This is the rms force that the harmonic constants miss in them, as a share of the whole, at the first of 100, 300 and 600 K where it passes 40%. A large share need not shift an element's mean frequency much.

| T (K) | All atoms of S2 | F | V | Co |
| --- | --- | --- | --- | --- |
| 600 | 47% | 49% | 48% | 42% |

The bars cover the sampling alone. Incoherent scattering, absorption, scattering by several phonons and the modes' widths are left out, as is which Q and E an instrument can reach. In S2 47% of the rms force at 600 K isn't harmonic, so its values at that temperature and above are rough. No separate long-range electric term is added to the phonons, so the splitting of longitudinal from transverse optical modes is missing at Γ and rough near it. The potential has no spins, and magnetic scattering is left out.

## Powder patterns and thermal motion of polymorph S2

DFT here is VASP in r²SCAN+rVV10.

The phonons here are calculated in the learned interatomic potential that was used for the structure search.

A powder pattern is how a laboratory would recognise the phase. The lines' places follow from the cell by Bragg's law, λ = 2d sin θ, and their strengths from the structure factor F = Σ f·exp(−2π² g·U·g)·exp(2πi g·r), summed over the atoms. Here g is the reciprocal vector of length 1/d, r an atom's place, U its tensor of mean square displacements, and f its scattering strength. For X-rays f starts at the atomic number and falls with sin θ/λ, and for neutrons it's a fixed length, which doesn't grow with the atomic number. Both come from standard tables for neutral, natural atoms. The wavelength is set to λ = 1.5406 Å (copper Kα₁) throughout.

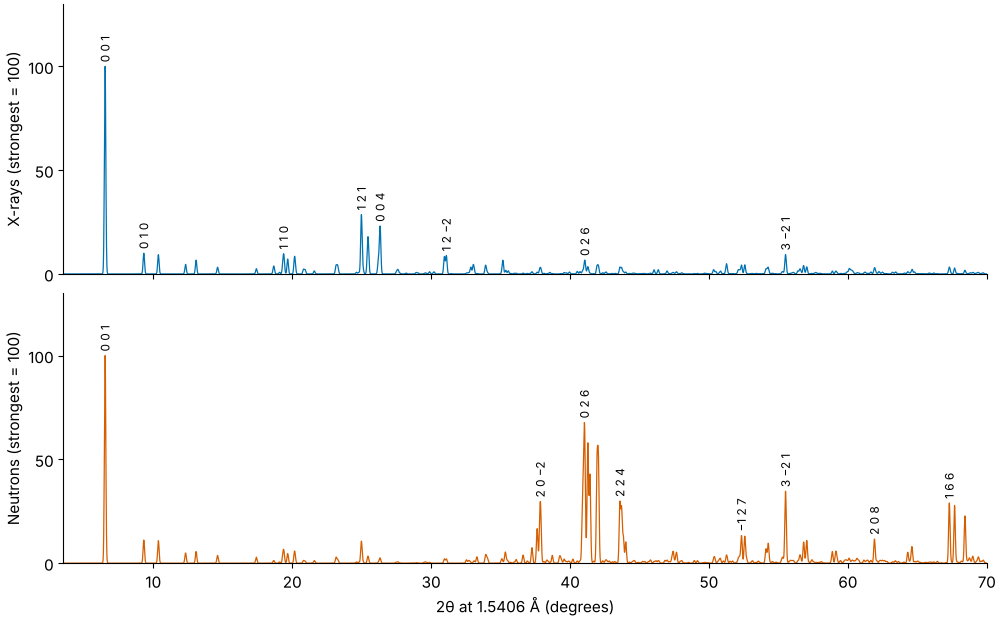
The calculated powder pattern of S2, for X-rays (top) and neutrons (bottom). Lines are given a full width of 0.12°, and some strong peaks are labelled, in the conventional cell of S2, by the reflection that adds the most at their top.

### Polymorph S2

DFT's static cell, in P1, has a = 5.297, b = 9.548 and c = 13.624 Å, with α = 79.7°, β = 83.8° and γ = 90.0°. The thermal strain comes from the learned potential's phonons in twelve strained cells. To first order it is the elastic compliance times Σ E·γ/V, where E is a mode's energy with its zero-point part, γ its Grüneisen tensor and V the volume. At 300 K that gives 0.12%, 1.04% and 1.53% along a, b and c. The cell then has a = 5.304, b = 9.647 and c = 13.832 Å, with α = 79.6°, β = 84.0° and γ = 90.0°, which is 2.7% larger in volume. The fractional coordinates are left as DFT's.

#### Thermal motion

An atom of mass m has U = Σ E·e·e*/(m·ω²), averaged over the mesh's wave vectors and summed over the branches, where E is a mode's energy with its zero-point part and e the atom's part of its eigenvector. These come from the learned potential's harmonic phonons, on a mesh of 12×6×4. A finite mesh misses a little of the longest waves' motion. At 300 K the distinct sites have the following, in Å², with B = 8π²U for the mean.

| Element and Wyckoff letter | x | y | z | Least U | Middle | Greatest | Mean U | B |
| --- | --- | --- | --- | --- | --- | --- | --- | --- |
| F a | 0.7071 | 0.8301 | 0.3966 | 0.0076 | 0.0137 | 0.0211 | 0.0141 | 1.12 |
| F a | 0.1099 | 0.5244 | 0.3185 | 0.0072 | 0.0139 | 0.0206 | 0.0139 | 1.10 |
| F a | 0.8340 | 0.5608 | 0.4868 | 0.0110 | 0.0165 | 0.0195 | 0.0157 | 1.24 |
| F a | 0.7687 | 0.8486 | 0.0538 | 0.0077 | 0.0144 | 0.0211 | 0.0144 | 1.14 |
| F a | 0.8725 | 0.5763 | 0.1303 | 0.0076 | 0.0140 | 0.0225 | 0.0147 | 1.16 |
| F a | 0.5324 | 0.8524 | 0.8761 | 0.0170 | 0.0395 | 0.0459 | 0.0341 | 2.70 |
| F a | 0.6833 | 0.6743 | 0.7630 | 0.0173 | 0.0552 | 0.0624 | 0.0450 | 3.55 |
| F a | 0.6545 | 0.1099 | 0.9636 | 0.0134 | 0.0176 | 0.0250 | 0.0187 | 1.47 |
| F a | 0.4938 | 0.8947 | 0.2253 | 0.0118 | 0.0136 | 0.0150 | 0.0135 | 1.06 |
| F a | 0.4673 | 0.2041 | 0.5780 | 0.0118 | 0.0150 | 0.0213 | 0.0161 | 1.27 |
| F a | 0.2061 | 0.7573 | 0.3954 | 0.0080 | 0.0135 | 0.0209 | 0.0141 | 1.12 |
| F a | 0.0620 | 0.0098 | 0.6624 | 0.0147 | 0.0290 | 0.0426 | 0.0288 | 2.27 |
| F a | 0.6159 | 0.6071 | 0.3136 | 0.0075 | 0.0134 | 0.0195 | 0.0134 | 1.06 |
| F a | 0.3751 | 0.6417 | 0.1334 | 0.0071 | 0.0148 | 0.0199 | 0.0139 | 1.10 |
| F a | 0.2691 | 0.9231 | 0.0535 | 0.0081 | 0.0140 | 0.0205 | 0.0142 | 1.12 |
| F a | 0.2246 | 0.7684 | 0.7698 | 0.0178 | 0.0541 | 0.0658 | 0.0459 | 3.62 |
| F a | 0.1609 | 0.7058 | 0.9650 | 0.0152 | 0.0189 | 0.0257 | 0.0199 | 1.57 |
| F a | 0.0218 | 0.0064 | 0.8758 | 0.0178 | 0.0322 | 0.0384 | 0.0294 | 2.32 |
| F a | 0.9976 | 0.7829 | 0.2222 | 0.0121 | 0.0138 | 0.0154 | 0.0138 | 1.09 |
| F a | 0.9665 | 0.2926 | 0.5790 | 0.0111 | 0.0148 | 0.0214 | 0.0158 | 1.25 |
| F a | 0.7181 | 0.3346 | 0.4057 | 0.0073 | 0.0124 | 0.0181 | 0.0126 | 0.99 |
| F a | 0.1112 | 0.0240 | 0.3136 | 0.0071 | 0.0134 | 0.0190 | 0.0132 | 1.04 |
| F a | 0.8624 | 0.0781 | 0.4828 | 0.0101 | 0.0134 | 0.0161 | 0.0132 | 1.04 |
| F a | 0.7613 | 0.3512 | 0.0576 | 0.0073 | 0.0137 | 0.0221 | 0.0144 | 1.14 |
| F a | 0.8732 | 0.0841 | 0.1342 | 0.0076 | 0.0142 | 0.0187 | 0.0135 | 1.07 |
| F a | 0.1662 | 0.2421 | 0.7644 | 0.0152 | 0.0338 | 0.0654 | 0.0382 | 3.01 |
| F a | 0.7047 | 0.1465 | 0.7708 | 0.0166 | 0.0347 | 0.0472 | 0.0328 | 2.59 |
| F a | 0.3010 | 0.5239 | 0.8613 | 0.0176 | 0.0341 | 0.0483 | 0.0333 | 2.63 |
| F a | 0.5018 | 0.3857 | 0.2302 | 0.0113 | 0.0135 | 0.0153 | 0.0134 | 1.06 |
| F a | 0.3353 | 0.9814 | 0.4852 | 0.0102 | 0.0160 | 0.0197 | 0.0153 | 1.21 |
| F a | 0.2179 | 0.2500 | 0.4059 | 0.0077 | 0.0118 | 0.0165 | 0.0120 | 0.95 |
| F a | 0.3634 | 0.4677 | 0.4835 | 0.0098 | 0.0140 | 0.0168 | 0.0135 | 1.07 |
| F a | 0.6069 | 0.1057 | 0.3182 | 0.0075 | 0.0136 | 0.0198 | 0.0136 | 1.08 |
| F a | 0.3727 | 0.1491 | 0.1319 | 0.0072 | 0.0141 | 0.0201 | 0.0138 | 1.09 |
| F a | 0.2628 | 0.4121 | 0.0575 | 0.0078 | 0.0135 | 0.0220 | 0.0144 | 1.14 |
| F a | 0.7950 | 0.3447 | 0.8622 | 0.0173 | 0.0310 | 0.0508 | 0.0330 | 2.61 |
| F a | 0.1176 | 0.2074 | 0.9574 | 0.0130 | 0.0171 | 0.0281 | 0.0194 | 1.53 |
| F a | 0.6235 | 0.6091 | 0.9572 | 0.0144 | 0.0183 | 0.0280 | 0.0202 | 1.60 |
| F a | 0.0018 | 0.2897 | 0.2303 | 0.0114 | 0.0129 | 0.0150 | 0.0131 | 1.04 |
| F a | 0.5650 | 0.4405 | 0.6668 | 0.0163 | 0.0357 | 0.0413 | 0.0311 | 2.46 |
| V a | 0.4345 | 0.6924 | 0.8484 | 0.0134 | 0.0196 | 0.0281 | 0.0204 | 1.61 |
| V a | 0.9163 | 0.1793 | 0.8500 | 0.0115 | 0.0193 | 0.0231 | 0.0180 | 1.42 |
| Co a | 0.4133 | 0.4348 | 0.3534 | 0.0066 | 0.0071 | 0.0128 | 0.0088 | 0.69 |
| Co a | 0.0717 | 0.7498 | 0.0912 | 0.0066 | 0.0074 | 0.0149 | 0.0096 | 0.76 |
| Co a | 0.1518 | 0.1267 | 0.5529 | 0.0098 | 0.0106 | 0.0139 | 0.0114 | 0.90 |
| Co a | 0.9110 | 0.6765 | 0.3604 | 0.0063 | 0.0066 | 0.0141 | 0.0090 | 0.71 |
| Co a | 0.5699 | 0.9981 | 0.0923 | 0.0064 | 0.0075 | 0.0130 | 0.0090 | 0.71 |
| Co a | 0.4111 | 0.9308 | 0.3599 | 0.0061 | 0.0068 | 0.0129 | 0.0086 | 0.68 |
| Co a | 0.0724 | 0.2467 | 0.0918 | 0.0068 | 0.0074 | 0.0132 | 0.0091 | 0.72 |
| Co a | 0.6500 | 0.3838 | 0.5552 | 0.0101 | 0.0109 | 0.0156 | 0.0122 | 0.96 |
| Co a | 0.9119 | 0.1761 | 0.3527 | 0.0063 | 0.0073 | 0.0122 | 0.0086 | 0.68 |
| Co a | 0.5734 | 0.5000 | 0.0923 | 0.0065 | 0.0078 | 0.0148 | 0.0097 | 0.76 |

| T (K) | Mean U of F | Mean U of V | Mean U of Co |
| --- | --- | --- | --- |
| 0 | 0.0045 | 0.0024 | 0.0017 |
| 100 | 0.0080 | 0.0069 | 0.0037 |
| 200 | 0.0137 | 0.0130 | 0.0066 |
| 300 | 0.0198 | 0.0192 | 0.0096 |
| 400 | 0.0261 | 0.0254 | 0.0127 |
| 600 | 0.0387 | 0.0380 | 0.0189 |
| 900 | 0.0577 | 0.0569 | 0.0282 |

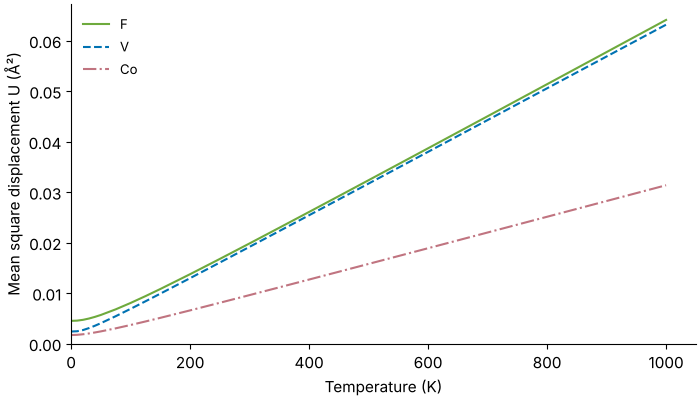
The harmonic mean square displacement along one direction in S2, averaged over directions and over each element's atoms. What remains at 0 K is zero-point motion.

#### The strongest X-ray line, worked through

For 0 0 1, d = 13.5275 Å, so 2θ = 6.53° and sin θ/λ = 0.0370 per Å. Each element's sum is over its atoms in the calculated cell of 52, and holds their phases and thermal factors.

| Element | f (electrons) | Sum, real part | Imaginary part |
| --- | --- | --- | --- |
| F | 8.90 | 2.413 | 4.113 |
| V | 22.55 | 1.166 | −1.622 |
| Co | 26.62 | −1.016 | 4.646 |

Adding f times each sum gives |F| = 125.4 electrons. The line's strength is |F|² times the number of equivalent reflections, 2, times the Lorentz and polarisation factor (1 + cos²2θ)/(sin²θ·cos θ) = 613.8. Neutrons have the same form without the factor 1 + cos²2θ.

#### Lines

From 2θ = 3.1° to 70°, 142 distinct reflections reach 1% of the strongest for X-rays or for neutrons. Reflections that overlap are listed apart.

| h k l | d (Å) | 2θ (°) | Equivalents | X-ray F (electrons) | X-ray strength (strongest = 100) | Neutron F (fm) | Neutron strength (strongest = 100) |
| --- | --- | --- | --- | --- | --- | --- | --- |
| 0 0 1 | 13.5275 | 6.53 | 2 | 125.4 | 100.0 | 37.0 | 100.0 |
| 0 1 0 | 9.4864 | 9.32 | 2 | 56.7 | 10.0 | 17.6 | 11.1 |
| 0 1 1 | 8.5298 | 10.36 | 2 | 60.8 | 9.3 | 19.3 | 10.8 |
| 0 1 −1 | 7.1778 | 12.32 | 2 | 51.1 | 4.6 | 15.5 | 4.9 |
| 0 0 2 | 6.7638 | 13.08 | 2 | 65.1 | 6.6 | 17.5 | 5.6 |
| 0 1 2 | 6.0516 | 14.63 | 2 | 51.0 | 3.2 | 15.9 | 3.7 |
| 0 1 −2 | 5.0875 | 17.42 | 2 | 53.9 | 2.5 | 16.5 | 2.9 |
| 0 2 1 | 4.7539 | 18.65 | 2 | 53.8 | 2.2 | 9.5 | 0.8 |
| 0 2 0 | 4.7432 | 18.69 | 2 | 51.0 | 2.0 | 7.8 | 0.6 |
| 1 1 1 | 4.5888 | 19.33 | 2 | 77.7 | 4.3 | 20.1 | 3.4 |
| 1 1 0 | 4.5721 | 19.40 | 2 | 105.4 | 7.8 | 24.3 | 5.0 |
| 0 0 3 | 4.5092 | 19.67 | 2 | 102.8 | 7.2 | 23.7 | 4.6 |
| 1 −1 1 | 4.4014 | 20.16 | 2 | 96.2 | 6.0 | 22.8 | 4.1 |
| 0 1 3 | 4.3939 | 20.19 | 2 | 49.2 | 1.6 | 14.5 | 1.6 |
| −1 1 1 | 4.3888 | 20.22 | 2 | 54.5 | 1.9 | 8.7 | 0.6 |
| 0 2 2 | 4.2649 | 20.81 | 2 | 59.8 | 2.2 | 12.9 | 1.2 |
| 0 2 −1 | 4.2418 | 20.93 | 2 | 57.3 | 2.0 | 11.4 | 0.9 |
| 1 1 −1 | 4.1129 | 21.59 | 2 | 50.8 | 1.4 | 13.4 | 1.2 |
| 1 −1 2 | 3.8386 | 23.15 | 2 | 88.2 | 3.8 | 21.5 | 2.8 |
| −1 1 2 | 3.8220 | 23.25 | 2 | 83.6 | 3.4 | 14.3 | 1.2 |
| 0 1 −3 | 3.8127 | 23.31 | 2 | 47.5 | 1.1 | 10.9 | 0.7 |
| 1 2 1 | 3.5632 | 24.97 | 2 | 188.7 | 14.7 | 32.7 | 5.5 |
| 1 −2 0 | 3.5607 | 24.99 | 2 | 185.7 | 14.2 | 31.6 | 5.2 |
| 1 1 3 | 3.5448 | 25.10 | 2 | 70.4 | 2.0 | 10.9 | 0.6 |
| −1 2 1 | 3.4996 | 25.43 | 2 | 162.1 | 10.5 | 19.8 | 2.0 |
| 1 2 0 | 3.4934 | 25.48 | 2 | 152.8 | 9.2 | 18.5 | 1.7 |
| 1 2 2 | 3.3999 | 26.19 | 2 | 114.3 | 4.9 | 8.6 | 0.3 |
| 1 −2 1 | 3.3899 | 26.27 | 2 | 108.6 | 4.4 | 8.7 | 0.4 |
| 0 0 4 | 3.3819 | 26.33 | 2 | 233.4 | 20.1 | 19.7 | 1.8 |
| −1 2 2 | 3.2383 | 27.52 | 2 | 59.4 | 1.2 | 4.0 | 0.1 |
| 1 2 −1 | 3.2266 | 27.62 | 2 | 61.0 | 1.2 | 4.9 | 0.1 |
| 1 1 4 | 2.9878 | 29.88 | 2 | 61.5 | 1.1 | 10.7 | 0.4 |
| −1 2 3 | 2.8867 | 30.95 | 2 | 177.5 | 8.2 | 24.5 | 2.1 |
| 1 2 −2 | 2.8737 | 31.10 | 2 | 183.0 | 8.7 | 24.4 | 2.0 |
| 1 3 1 | 2.7497 | 32.54 | 2 | 41.2 | 0.4 | 22.4 | 1.6 |
| 1 2 4 | 2.7237 | 32.86 | 2 | 117.2 | 3.2 | 6.9 | 0.1 |
| 1 −2 3 | 2.7105 | 33.02 | 2 | 122.7 | 3.4 | 5.4 | 0.1 |
| 0 0 5 | 2.7055 | 33.08 | 2 | 94.1 | 2.0 | 18.1 | 1.0 |
| 1 3 0 | 2.6893 | 33.29 | 2 | 28.5 | 0.2 | 31.3 | 3.0 |
| 2 0 1 | 2.6413 | 33.91 | 2 | 129.3 | 3.6 | 31.2 | 2.8 |
| 2 0 0 | 2.6368 | 33.97 | 2 | 72.8 | 1.1 | 26.7 | 2.1 |
| 1 −3 1 | 2.6293 | 34.07 | 2 | 32.0 | 0.2 | 20.8 | 1.2 |
| 2 1 1 | 2.5553 | 35.09 | 2 | 36.2 | 0.3 | 21.2 | 1.2 |
| 2 0 2 | 2.5501 | 35.16 | 2 | 177.2 | 6.2 | 5.2 | 0.1 |
| 1 3 −1 | 2.5383 | 35.33 | 2 | 24.5 | 0.1 | 29.3 | 2.3 |
| 2 0 −1 | 2.5379 | 35.34 | 2 | 3.9 | 0.0 | 27.6 | 2.0 |
| −1 2 4 | 2.5354 | 35.37 | 2 | 88.5 | 1.5 | 13.5 | 0.5 |
| 2 1 0 | 2.5280 | 35.48 | 2 | 4.9 | 0.0 | 19.7 | 1.0 |
| 1 2 −3 | 2.5233 | 35.55 | 2 | 87.8 | 1.5 | 11.3 | 0.3 |
| −2 1 1 | 2.4845 | 36.12 | 2 | 34.9 | 0.2 | 24.9 | 1.6 |
| −1 3 3 | 2.4522 | 36.62 | 2 | 43.7 | 0.3 | 37.7 | 3.6 |
| 2 −1 2 | 2.4324 | 36.92 | 2 | 38.2 | 0.3 | 20.3 | 1.0 |
| 0 4 1 | 2.4117 | 37.25 | 2 | 78.0 | 1.1 | 55.3 | 7.5 |
| 1 2 5 | 2.3882 | 37.63 | 2 | 67.8 | 0.8 | 80.9 | 15.7 |
| 0 4 2 | 2.3770 | 37.82 | 2 | 91.4 | 1.4 | 21.7 | 1.1 |
| 1 −2 4 | 2.3766 | 37.82 | 2 | 65.8 | 0.7 | 81.6 | 15.8 |
| 2 0 −2 | 2.3728 | 37.89 | 2 | 72.4 | 0.9 | 87.8 | 18.3 |
| 0 4 0 | 2.3716 | 37.91 | 2 | 87.2 | 1.3 | 18.7 | 0.8 |
| −2 1 2 | 2.3471 | 38.32 | 2 | 5.9 | 0.0 | 22.6 | 1.2 |
| 2 2 1 | 2.3238 | 38.72 | 2 | 22.7 | 0.1 | 27.7 | 1.7 |
| 2 −2 0 | 2.3236 | 38.72 | 2 | 23.6 | 0.1 | 29.6 | 2.0 |
| 2 2 2 | 2.2944 | 39.23 | 2 | 4.2 | 0.0 | 28.6 | 1.8 |
| 2 −2 1 | 2.2918 | 39.28 | 2 | 4.9 | 0.0 | 28.3 | 1.8 |
| 2 −1 3 | 2.2750 | 39.58 | 2 | 47.4 | 0.3 | 23.8 | 1.2 |
| −1 3 4 | 2.2415 | 40.20 | 2 | 23.9 | 0.1 | 29.0 | 1.8 |
| −1 2 5 | 2.2246 | 40.52 | 2 | 92.2 | 1.2 | 22.4 | 1.1 |
| 1 2 −4 | 2.2143 | 40.72 | 2 | 88.6 | 1.1 | 23.4 | 1.1 |
| 2 2 3 | 2.2051 | 40.89 | 2 | 91.5 | 1.2 | 111.4 | 25.6 |
| 2 −2 2 | 2.2007 | 40.98 | 2 | 97.5 | 1.3 | 116.0 | 27.7 |
| 0 2 6 | 2.1969 | 41.05 | 2 | 150.0 | 3.2 | 162.3 | 54.1 |
| 2 0 4 | 2.1957 | 41.08 | 2 | 148.5 | 3.1 | 15.5 | 0.5 |
| −1 4 1 | 2.1937 | 41.11 | 2 | 29.5 | 0.1 | 23.2 | 1.1 |
| 1 4 1 | 2.1928 | 41.13 | 2 | 26.3 | 0.1 | 22.4 | 1.0 |
| 2 1 4 | 2.1887 | 41.21 | 2 | 36.3 | 0.2 | 34.4 | 2.4 |
| 0 2 −5 | 2.1854 | 41.28 | 2 | 153.7 | 3.3 | 164.9 | 55.2 |
| 1 4 2 | 2.1819 | 41.35 | 2 | 37.2 | 0.2 | 30.1 | 1.8 |
| 1 −4 0 | 2.1786 | 41.41 | 2 | 34.2 | 0.2 | 30.3 | 1.9 |
| 2 0 −3 | 2.1775 | 41.43 | 2 | 40.3 | 0.2 | 140.8 | 40.0 |
| −1 4 2 | 2.1524 | 41.94 | 2 | 161.9 | 3.5 | 150.8 | 44.9 |
| 1 4 0 | 2.1476 | 42.04 | 2 | 164.2 | 3.6 | 153.1 | 46.1 |
| 0 4 4 | 2.1324 | 42.35 | 2 | 68.4 | 0.6 | 23.9 | 1.1 |
| 2 1 −3 | 2.0760 | 43.56 | 2 | 12.8 | 0.0 | 27.7 | 1.4 |
| 2 2 4 | 2.0749 | 43.59 | 2 | 158.9 | 3.1 | 120.7 | 26.9 |
| 2 −2 3 | 2.0694 | 43.71 | 2 | 154.8 | 2.9 | 117.6 | 25.4 |
| −1 4 3 | 2.0636 | 43.84 | 2 | 92.7 | 1.0 | 82.4 | 12.4 |
| 1 4 −1 | 2.0559 | 44.01 | 2 | 83.3 | 0.8 | 74.9 | 10.2 |
| 2 0 −4 | 1.9799 | 45.79 | 2 | 53.5 | 0.3 | 29.3 | 1.5 |
| 0 4 5 | 1.9697 | 46.04 | 2 | 134.0 | 2.0 | 21.0 | 0.7 |
| 0 4 −3 | 1.9575 | 46.35 | 2 | 138.2 | 2.1 | 25.7 | 1.1 |
| 0 0 7 | 1.9325 | 46.98 | 2 | 114.1 | 1.4 | 28.7 | 1.3 |
| 1 3 −4 | 1.9188 | 47.34 | 2 | 40.3 | 0.2 | 31.1 | 1.5 |
| 0 2 7 | 1.9154 | 47.43 | 2 | 81.1 | 0.7 | 57.1 | 5.2 |
| 2 −1 5 | 1.9090 | 47.59 | 2 | 25.2 | 0.1 | 26.3 | 1.1 |
| 0 2 −6 | 1.9063 | 47.67 | 2 | 81.3 | 0.7 | 53.5 | 4.5 |
| 1 2 7 | 1.8595 | 48.94 | 2 | 50.6 | 0.2 | 28.8 | 1.3 |
| 1 −2 6 | 1.8515 | 49.17 | 2 | 51.5 | 0.2 | 28.1 | 1.2 |
| 2 0 6 | 1.8113 | 50.34 | 2 | 136.2 | 1.7 | 30.3 | 1.3 |
| 0 4 6 | 1.8062 | 50.49 | 2 | 114.5 | 1.2 | 7.7 | 0.1 |
| 2 0 −5 | 1.7953 | 50.82 | 2 | 68.6 | 0.4 | 35.0 | 1.7 |
| 2 4 2 | 1.7816 | 51.23 | 2 | 154.9 | 2.1 | 29.3 | 1.2 |
| 2 −4 0 | 1.7803 | 51.27 | 2 | 160.6 | 2.2 | 29.8 | 1.2 |
| 2 −2 5 | 1.7668 | 51.70 | 2 | 44.2 | 0.2 | 27.0 | 1.0 |
| 2 4 3 | 1.7539 | 52.10 | 2 | 144.8 | 1.7 | 34.8 | 1.7 |
| 2 −4 1 | 1.7505 | 52.21 | 2 | 133.6 | 1.5 | 32.0 | 1.4 |
| −1 2 7 | 1.7465 | 52.34 | 2 | 225.3 | 4.1 | 96.2 | 12.5 |
| 1 2 −6 | 1.7394 | 52.57 | 2 | 229.0 | 4.2 | 95.5 | 12.3 |
| 3 −1 1 | 1.7361 | 52.68 | 2 | 24.5 | 0.0 | 31.3 | 1.3 |
| 3 −1 2 | 1.7098 | 53.56 | 2 | 35.6 | 0.1 | 27.8 | 1.0 |
| −2 4 3 | 1.6938 | 54.10 | 2 | 163.7 | 2.0 | 71.9 | 6.6 |
| 0 0 8 | 1.6909 | 54.20 | 2 | 140.1 | 1.5 | 30.8 | 1.2 |
| 2 4 −1 | 1.6891 | 54.27 | 2 | 178.0 | 2.4 | 79.1 | 8.0 |
| 3 1 3 | 1.6881 | 54.30 | 2 | 31.2 | 0.1 | 30.0 | 1.1 |
| 1 2 8 | 1.6609 | 55.26 | 2 | 102.8 | 0.8 | 28.7 | 1.0 |
| 3 2 2 | 1.6545 | 55.50 | 2 | 246.1 | 4.3 | 117.5 | 17.0 |
| 3 −2 1 | 1.6537 | 55.52 | 2 | 247.9 | 4.4 | 119.0 | 17.4 |
| 0 4 7 | 1.6524 | 55.57 | 2 | 74.1 | 0.4 | 29.5 | 1.1 |
| 2 0 −6 | 1.6301 | 56.40 | 2 | 143.7 | 1.4 | 29.4 | 1.0 |
| 3 2 3 | 1.6264 | 56.54 | 2 | 130.5 | 1.2 | 45.2 | 2.4 |
| 3 −2 2 | 1.6248 | 56.60 | 2 | 127.6 | 1.1 | 40.7 | 2.0 |
| −2 4 4 | 1.6191 | 56.82 | 2 | 229.0 | 3.5 | 91.4 | 9.9 |
| 2 4 −2 | 1.6133 | 57.04 | 2 | 219.1 | 3.2 | 87.7 | 9.1 |
| 1 4 7 | 1.6129 | 57.06 | 2 | 25.8 | 0.0 | 30.3 | 1.1 |
| −1 2 8 | 1.5672 | 58.88 | 2 | 150.8 | 1.4 | 70.2 | 5.5 |
| 1 2 −7 | 1.5613 | 59.12 | 2 | 143.0 | 1.3 | 66.9 | 5.0 |
| −2 5 1 | 1.5594 | 59.20 | 2 | 44.1 | 0.1 | 32.7 | 1.2 |
| 0 6 4 | 1.5440 | 59.86 | 2 | 52.6 | 0.2 | 35.1 | 1.4 |
| −3 2 3 | 1.5385 | 60.09 | 2 | 131.0 | 1.0 | 14.4 | 0.2 |
| 0 6 −1 | 1.5385 | 60.09 | 2 | 53.8 | 0.2 | 35.9 | 1.4 |
| 2 5 0 | 1.5262 | 60.62 | 2 | 37.5 | 0.1 | 33.5 | 1.2 |
| 1 −6 0 | 1.5225 | 60.79 | 2 | 89.1 | 0.5 | 33.2 | 1.2 |
| 2 0 8 | 1.4976 | 61.91 | 2 | 211.6 | 2.5 | 104.5 | 11.4 |
| 1 2 9 | 1.4961 | 61.98 | 2 | 138.9 | 1.1 | 18.1 | 0.3 |
| 1 −2 8 | 1.4906 | 62.23 | 2 | 137.9 | 1.0 | 17.7 | 0.3 |
| 1 6 5 | 1.4474 | 64.31 | 2 | 143.7 | 1.1 | 70.7 | 4.9 |
| 1 −6 2 | 1.4414 | 64.61 | 2 | 166.2 | 1.4 | 87.1 | 7.4 |
| 1 6 6 | 1.3901 | 67.30 | 2 | 250.5 | 2.9 | 175.1 | 28.3 |
| 1 −6 3 | 1.3833 | 67.68 | 2 | 244.4 | 2.7 | 173.3 | 27.5 |
| 2 0 9 | 1.3700 | 68.43 | 2 | 187.9 | 1.6 | 156.3 | 22.1 |
| −2 2 8 | 1.3642 | 68.75 | 2 | 54.0 | 0.1 | 50.0 | 2.2 |
| 2 2 −7 | 1.3602 | 68.99 | 2 | 57.6 | 0.1 | 55.8 | 2.8 |
| −2 4 7 | 1.3537 | 69.36 | 2 | 88.4 | 0.3 | 33.8 | 1.0 |
| 0 0 10 | 1.3528 | 69.42 | 2 | 96.2 | 0.4 | 42.6 | 1.6 |

### Limits

As a test, six supercells were drawn from the harmonic phonons' own distribution of displacements, with zero-point motion. This is the rms force that the harmonic constants miss in them, as a share of the whole, at the first of 100, 300 and 600 K where it passes 40%. A large share need not shift an element's mean frequency much.

| T (K) | All atoms of S2 | F | V | Co |
| --- | --- | --- | --- | --- |
| 600 | 47% | 49% | 48% | 42% |

Texture, absorption, anomalous scattering and diffuse scattering are left out. The neutron pattern is the nuclei's alone, with no magnetic lines. In S2 47% of the rms force at 600 K isn't harmonic, so its values at that temperature and above are rough. No separate long-range electric term is added to the phonons, so the splitting of longitudinal from transverse optical modes is missing at Γ and rough near it. Fluorescence from Co would raise the background at this wavelength (copper Kα₁).



Further known sources of error: the form of the fit or interpolation.

## Local structure and the atoms' vibrations of polymorph S2

The phonons here are calculated in the learned interatomic potential that was used for the structure search.

Total scattering and X-ray absorption fine structure see distances between atoms, blurred by vibration. Neighbours tend to move together, so the blur is less than their separate motions would give. For two atoms joined by the unit vector d, the mean square relative displacement is σ² = d·U₁·d + d·U₂·d − 2⟨(d·u₁)(d·u₂)⟩, where U is an atom's own mean square displacement and the last term is summed over all the phonons with their phases.

### Polymorph S2

The phonons are the learned potential's, from a supercell of 416 atoms and a mesh of 12×6×4 wave vectors. Distances are those of its static structure, with no thermal expansion.

#### Near contacts

Each row is a set of contacts that symmetry makes equal, in the first shell of its two elements. Two elements are listed if their shortest distance is within 1.25 times the larger of their nearest-neighbour distances. A shell ends at the widest gap in their distances that begins within 1.35 times the shortest. σ² is in Å². The last column is the share of the two atoms' separate motion at 300 K that their moving together removes.

| Pair | Length (Å) | In the primitive cell | σ² at 20 K | σ² at 100 K | σ² at 200 K | σ² at 300 K | σ² at 450 K | σ² at 600 K | Correlation |
| --- | --- | --- | --- | --- | --- | --- | --- | --- | --- |
| V–F | 1.691 | 1 | 0.0015 | 0.0016 | 0.0016 | 0.0016 | 0.0018 | 0.0021 | 96% |
| V–F | 1.693 | 1 | 0.0016 | 0.0016 | 0.0016 | 0.0017 | 0.0019 | 0.0022 | 95% |
| V–F | 1.694 | 1 | 0.0016 | 0.0016 | 0.0016 | 0.0017 | 0.0019 | 0.0022 | 96% |
| V–F | 1.696 | 1 | 0.0016 | 0.0016 | 0.0016 | 0.0017 | 0.0019 | 0.0022 | 95% |
| V–F | 1.722 | 1 | 0.0016 | 0.0016 | 0.0017 | 0.0018 | 0.0020 | 0.0024 | 96% |
| V–F | 1.723 | 1 | 0.0016 | 0.0016 | 0.0017 | 0.0018 | 0.0020 | 0.0024 | 96% |
| V–F | 1.723 | 1 | 0.0016 | 0.0016 | 0.0017 | 0.0018 | 0.0020 | 0.0024 | 96% |
| V–F | 1.726 | 1 | 0.0017 | 0.0017 | 0.0017 | 0.0018 | 0.0020 | 0.0024 | 96% |
| V–F | 1.955 | 1 | 0.0031 | 0.0033 | 0.0041 | 0.0051 | 0.0070 | 0.0089 | 82% |
| V–F | 1.963 | 1 | 0.0032 | 0.0034 | 0.0043 | 0.0054 | 0.0074 | 0.0095 | 85% |
| V–F | 1.981 | 1 | 0.0032 | 0.0034 | 0.0042 | 0.0052 | 0.0071 | 0.0092 | 86% |
| V–F | 1.988 | 1 | 0.0033 | 0.0035 | 0.0043 | 0.0055 | 0.0075 | 0.0096 | 82% |
| Co–F | 1.709 | 1 | 0.0016 | 0.0016 | 0.0016 | 0.0017 | 0.0020 | 0.0023 | 94% |
| Co–F | 1.709 | 1 | 0.0016 | 0.0016 | 0.0016 | 0.0017 | 0.0020 | 0.0023 | 95% |
| Co–F | 1.832 | 1 | 0.0024 | 0.0025 | 0.0028 | 0.0033 | 0.0042 | 0.0053 | 86% |
| Co–F | 1.834 | 1 | 0.0025 | 0.0025 | 0.0029 | 0.0034 | 0.0044 | 0.0056 | 86% |
| Co–F | 1.835 | 1 | 0.0024 | 0.0024 | 0.0027 | 0.0032 | 0.0041 | 0.0051 | 79% |
| Co–F | 1.837 | 1 | 0.0024 | 0.0025 | 0.0027 | 0.0032 | 0.0042 | 0.0052 | 79% |
| Co–F | 1.847 | 1 | 0.0025 | 0.0025 | 0.0028 | 0.0033 | 0.0043 | 0.0054 | 86% |
| Co–F | 1.850 | 1 | 0.0025 | 0.0026 | 0.0029 | 0.0034 | 0.0044 | 0.0056 | 78% |
| Co–F | 1.852 | 1 | 0.0027 | 0.0028 | 0.0032 | 0.0040 | 0.0052 | 0.0067 | 77% |
| Co–F | 1.852 | 1 | 0.0025 | 0.0026 | 0.0029 | 0.0035 | 0.0046 | 0.0057 | 86% |
| Co–F | 1.853 | 1 | 0.0027 | 0.0028 | 0.0033 | 0.0040 | 0.0054 | 0.0068 | 75% |
| Co–F | 1.853 | 1 | 0.0025 | 0.0026 | 0.0029 | 0.0035 | 0.0045 | 0.0057 | 79% |
| Co–F | 1.859 | 1 | 0.0027 | 0.0028 | 0.0033 | 0.0040 | 0.0053 | 0.0067 | 76% |
| Co–F | 1.861 | 1 | 0.0027 | 0.0028 | 0.0033 | 0.0041 | 0.0054 | 0.0069 | 73% |
| Co–F | 1.875 | 1 | 0.0025 | 0.0026 | 0.0029 | 0.0034 | 0.0045 | 0.0056 | 77% |
| Co–F | 1.875 | 1 | 0.0025 | 0.0026 | 0.0028 | 0.0034 | 0.0044 | 0.0055 | 78% |
| Co–F | 1.876 | 1 | 0.0030 | 0.0032 | 0.0039 | 0.0049 | 0.0066 | 0.0085 | 79% |
| Co–F | 1.882 | 1 | 0.0030 | 0.0032 | 0.0040 | 0.0050 | 0.0068 | 0.0087 | 81% |
| Co–F | 1.890 | 1 | 0.0026 | 0.0027 | 0.0031 | 0.0037 | 0.0049 | 0.0062 | 85% |
| Co–F | 1.892 | 1 | 0.0026 | 0.0027 | 0.0031 | 0.0037 | 0.0049 | 0.0062 | 87% |
| Co–F | 1.894 | 1 | 0.0027 | 0.0027 | 0.0031 | 0.0037 | 0.0049 | 0.0061 | 76% |
| Co–F | 1.897 | 1 | 0.0027 | 0.0027 | 0.0031 | 0.0037 | 0.0049 | 0.0062 | 74% |
| Co–F | 1.899 | 1 | 0.0032 | 0.0034 | 0.0043 | 0.0055 | 0.0076 | 0.0098 | 78% |
| Co–F | 1.899 | 1 | 0.0025 | 0.0026 | 0.0029 | 0.0034 | 0.0044 | 0.0055 | 85% |
| Co–F | 1.899 | 1 | 0.0032 | 0.0035 | 0.0044 | 0.0056 | 0.0077 | 0.0099 | 79% |
| Co–F | 1.900 | 1 | 0.0029 | 0.0030 | 0.0036 | 0.0044 | 0.0059 | 0.0075 | 72% |
| Co–F | 1.901 | 1 | 0.0029 | 0.0030 | 0.0035 | 0.0044 | 0.0058 | 0.0074 | 73% |
| Co–F | 1.901 | 1 | 0.0025 | 0.0026 | 0.0029 | 0.0034 | 0.0044 | 0.0055 | 84% |
| Co–F | 1.909 | 1 | 0.0029 | 0.0030 | 0.0036 | 0.0044 | 0.0059 | 0.0076 | 72% |
| Co–F | 1.911 | 1 | 0.0029 | 0.0031 | 0.0036 | 0.0045 | 0.0060 | 0.0077 | 70% |
| Co–F | 1.911 | 1 | 0.0028 | 0.0029 | 0.0035 | 0.0042 | 0.0057 | 0.0072 | 74% |
| Co–F | 1.911 | 1 | 0.0028 | 0.0029 | 0.0035 | 0.0042 | 0.0057 | 0.0072 | 73% |
| Co–F | 1.916 | 1 | 0.0029 | 0.0031 | 0.0038 | 0.0048 | 0.0064 | 0.0082 | 81% |
| Co–F | 1.919 | 1 | 0.0030 | 0.0032 | 0.0039 | 0.0048 | 0.0066 | 0.0084 | 83% |
| Co–F | 1.921 | 1 | 0.0032 | 0.0034 | 0.0043 | 0.0055 | 0.0075 | 0.0097 | 79% |
| Co–F | 1.924 | 1 | 0.0030 | 0.0031 | 0.0037 | 0.0047 | 0.0063 | 0.0080 | 70% |
| Co–F | 1.924 | 1 | 0.0026 | 0.0027 | 0.0031 | 0.0038 | 0.0049 | 0.0062 | 84% |
| Co–F | 1.925 | 1 | 0.0029 | 0.0031 | 0.0037 | 0.0046 | 0.0062 | 0.0079 | 72% |
| Co–F | 1.926 | 1 | 0.0033 | 0.0035 | 0.0044 | 0.0056 | 0.0078 | 0.0100 | 80% |
| Co–F | 1.927 | 1 | 0.0030 | 0.0032 | 0.0038 | 0.0048 | 0.0064 | 0.0082 | 70% |
| Co–F | 1.927 | 1 | 0.0030 | 0.0031 | 0.0037 | 0.0046 | 0.0062 | 0.0079 | 71% |
| Co–F | 1.928 | 1 | 0.0030 | 0.0032 | 0.0038 | 0.0048 | 0.0065 | 0.0083 | 69% |
| Co–F | 1.929 | 1 | 0.0030 | 0.0031 | 0.0037 | 0.0045 | 0.0061 | 0.0078 | 73% |
| Co–F | 1.929 | 1 | 0.0027 | 0.0028 | 0.0032 | 0.0039 | 0.0051 | 0.0065 | 82% |
| Co–F | 1.936 | 1 | 0.0029 | 0.0030 | 0.0035 | 0.0044 | 0.0059 | 0.0075 | 73% |
| Co–F | 1.937 | 1 | 0.0029 | 0.0030 | 0.0035 | 0.0043 | 0.0058 | 0.0074 | 72% |
| Co–F | 1.937 | 1 | 0.0029 | 0.0030 | 0.0035 | 0.0043 | 0.0058 | 0.0074 | 74% |
| Co–F | 1.938 | 1 | 0.0029 | 0.0030 | 0.0035 | 0.0043 | 0.0058 | 0.0074 | 72% |
| Co–F | 1.946 | 1 | 0.0029 | 0.0030 | 0.0035 | 0.0043 | 0.0058 | 0.0074 | 81% |
| Co–F | 1.951 | 1 | 0.0029 | 0.0031 | 0.0036 | 0.0044 | 0.0059 | 0.0075 | 80% |
| Co–F | 1.957 | 1 | 0.0032 | 0.0035 | 0.0043 | 0.0054 | 0.0074 | 0.0095 | 75% |
| Co–F | 1.959 | 1 | 0.0033 | 0.0035 | 0.0043 | 0.0055 | 0.0075 | 0.0096 | 73% |
| Co–F | 1.978 | 1 | 0.0033 | 0.0036 | 0.0045 | 0.0057 | 0.0079 | 0.0101 | 79% |
| Co–F | 1.979 | 1 | 0.0033 | 0.0035 | 0.0044 | 0.0056 | 0.0077 | 0.0099 | 78% |
| Co–F | 1.981 | 1 | 0.0033 | 0.0035 | 0.0043 | 0.0055 | 0.0076 | 0.0098 | 65% |
| Co–F | 1.986 | 1 | 0.0033 | 0.0035 | 0.0043 | 0.0055 | 0.0075 | 0.0097 | 66% |
| Co–F | 1.990 | 1 | 0.0032 | 0.0036 | 0.0045 | 0.0058 | 0.0080 | 0.0103 | 63% |
| Co–F | 2.004 | 1 | 0.0033 | 0.0036 | 0.0046 | 0.0059 | 0.0081 | 0.0104 | 63% |
| Co–F | 2.220 | 1 | 0.0060 | 0.0084 | 0.0135 | 0.0192 | 0.0280 | 0.0370 | 32% |
| Co–F | 2.272 | 1 | 0.0068 | 0.0104 | 0.0175 | 0.0252 | 0.0371 | 0.0491 | 20% |

Where a shell is narrow, a measurement sees its thermal σ² and the static variance of its lengths added together. By kind, and split at any gap of over 0.2 Å, these are:

| Pair | Contacts in the primitive cell | Mean length (Å) | Static variance (Å²) | Thermal σ² at 20 K (Å²) | At 300 K | Range of lengths (Å) | Range of σ² at 300 K |
| --- | --- | --- | --- | --- | --- | --- | --- |
| V–F from 1.69 Å | 8 | 1.709 | 0.0002 | 0.0016 | 0.0017 | 1.691 to 1.726 | 0.0016 to 0.0018 |
| V–F from 1.96 Å | 4 | 1.972 | 0.0002 | 0.0032 | 0.0053 | 1.955 to 1.988 | 0.0051 to 0.0055 |
| Co–F from 1.71 Å | 58 | 1.901 | 0.0031 | 0.0028 | 0.0043 | 1.709 to 2.004 | 0.0017 to 0.0059 |
| Co–F from 2.22 Å | 2 | 2.246 | 0.0007 | 0.0064 | 0.0222 | 2.220 to 2.272 | 0.0192 to 0.0252 |

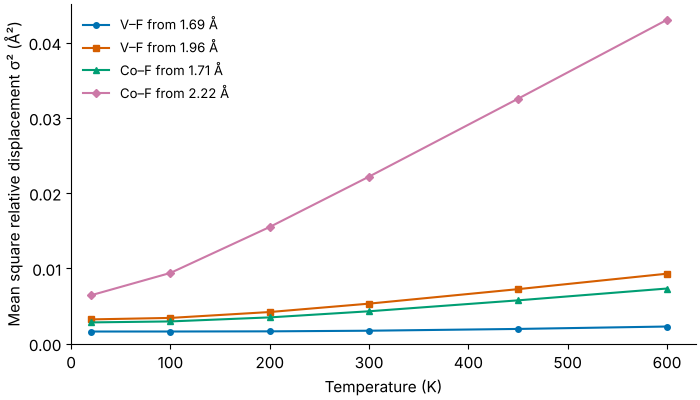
The mean σ² of each kind of near contact in S2. A stiff bond has a small value that rises slowly.

#### Pair distribution

Every pair within 13.5 Å adds a Gaussian of variance σ² at its distance. With ρᵢⱼ(r) the pairs of two elements per Å and per atom, each counted from both of its atoms, ρ the atoms per Å³ and w an element's weight, G(r) = Σ wᵢ·wⱼ·ρᵢⱼ(r)/(⟨w⟩²·r) − 4πr·ρ. Here ρ = 1/13.200. For X-rays w is taken as the atomic number, and for neutrons it is the natural element's scattering length in pymatgen's table. That length is negative for V, whose pairs with the other elements give negative peaks. At 300 K, in 1/Å²:

| r (Å) | X-rays | neutrons |
| --- | --- | --- |
| 1.20 | −1.14 | −1.14 |
| 1.30 | −1.24 | −1.24 |
| 1.40 | −1.33 | −1.33 |
| 1.50 | −1.43 | −1.43 |
| 1.60 | −1.40 | −1.52 |
| 1.70 | 1.16 | −1.43 |
| 1.80 | 2.17 | −0.20 |
| 1.90 | 6.78 | 1.65 |
| 2.00 | 2.38 | −0.33 |
| 2.10 | −1.34 | −1.77 |
| 2.20 | −1.93 | −2.00 |
| 2.30 | −1.97 | −1.85 |
| 2.40 | −1.69 | −0.73 |
| 2.50 | −0.88 | 1.88 |
| 2.60 | 0.16 | 5.10 |
| 2.70 | 0.59 | 6.51 |
| 2.80 | −0.20 | 4.42 |
| 2.90 | −1.29 | 1.47 |
| 3.00 | −1.80 | −0.15 |
| 3.10 | −1.71 | −0.97 |
| 3.20 | −1.82 | −1.60 |
| 3.30 | −1.67 | −1.87 |
| 3.40 | −0.36 | −1.62 |
| 3.50 | 3.28 | −1.34 |
| 3.60 | 5.75 | −0.71 |
| 3.70 | 3.12 | −0.13 |
| 3.80 | 0.98 | 0.22 |
| 3.90 | −0.52 | −0.22 |
| 4.00 | −1.78 | −1.25 |
| 4.10 | −1.98 | −1.70 |
| 4.20 | −1.29 | −1.66 |
| 4.30 | −0.23 | −1.26 |
| 4.40 | 0.96 | −0.49 |
| 4.50 | 1.80 | 0.45 |
| 4.60 | 1.71 | 1.24 |
| 4.70 | 1.23 | 1.83 |
| 4.80 | 0.89 | 2.19 |
| 4.90 | −0.12 | 2.02 |
| 5.00 | −1.17 | 1.56 |
| 5.10 | −1.03 | 1.42 |
| 5.20 | 0.57 | 1.81 |
| 5.30 | 2.22 | 2.11 |
| 5.40 | 1.77 | 1.27 |
| 5.50 | 0.12 | −0.40 |
| 5.60 | −0.65 | −1.49 |
| 5.70 | −0.56 | −1.81 |
| 5.80 | −0.24 | −1.85 |
| 5.90 | −0.06 | −1.78 |
| 6.00 | −0.39 | −1.60 |
| 6.10 | −1.21 | −1.34 |
| 6.20 | −1.74 | −1.07 |
| 6.30 | −1.55 | −0.76 |
| 6.40 | −1.01 | −0.42 |
| 6.50 | −0.62 | −0.25 |
| 6.60 | −0.42 | −0.20 |
| 6.70 | −0.03 | 0.07 |
| 6.80 | 0.38 | 0.45 |
| 6.90 | 0.61 | 0.80 |
| 7.00 | 1.14 | 1.42 |
| 7.10 | 2.14 | 2.26 |
| 7.20 | 1.67 | 2.62 |
| 7.30 | −0.01 | 2.32 |
| 7.40 | −1.01 | 1.55 |
| 7.50 | −1.04 | 0.41 |
| 7.60 | −0.03 | −0.65 |
| 7.70 | 0.63 | −1.36 |
| 7.80 | −0.02 | −1.69 |
| 7.90 | −0.70 | −1.66 |
| 8.00 | −0.91 | −1.70 |

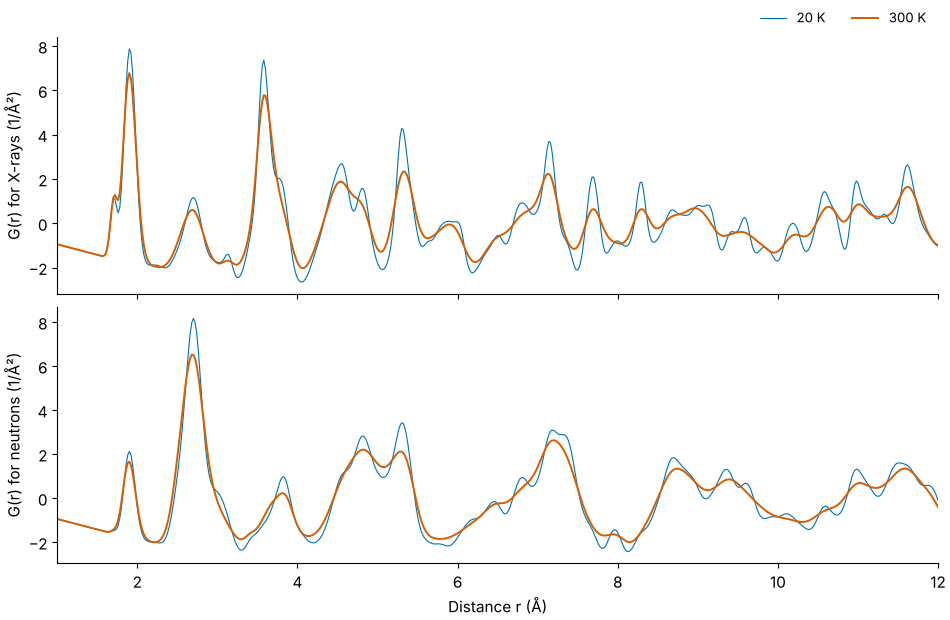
The reduced pair distribution function of S2 at 20 and 300 K, weighted for X-rays and for neutrons. The peaks' widths come from harmonic vibration alone, with no instrument's blur.

#### Kinetic energies and isotopes

An atom's kinetic energy K is half of its share of every mode's energy, and its mean force constant is its mass times its mean square angular frequency. K exceeds the classical 3kT/2 by an amount that, when hot, goes as the force constant over the mass, so among one element's sites the stiffest draws the heavy isotopes most. Modes too soft to count elsewhere are given their classical energy here. For a nominal isotope one unit heavier than the element's mean mass m, whether or not it has one, ln β = (K/kT − 3/2)/(m + 1), to first order in the mass. For the first site below at 300 K that is (46.325/25.852 − 1.5)/(19.00 + 1) = 14.60×10⁻³. Between two phases at equilibrium the difference of their 1000 ln β is the vibrational part of the fractionation, per thousand. In the heaviest elements the nucleus's size matters more.

| Element | Atoms | Nearest neighbour (Å) | K at 20 K (meV) | K at 300 K | K at 600 K | Force constant (N/m) | 1000 ln β at 300 K | At 600 K |
| --- | --- | --- | --- | --- | --- | --- | --- | --- |
| F | 1 | 1.900 | 27.509 | 46.325 | 81.530 | 122 | 14.60 | 3.84 |
| F | 1 | 1.875 | 29.187 | 47.218 | 82.023 | 137 | 16.33 | 4.32 |
| F | 1 | 1.882 | 26.908 | 46.029 | 81.369 | 117 | 14.03 | 3.69 |
| F | 1 | 1.853 | 28.525 | 46.960 | 81.895 | 134 | 15.83 | 4.20 |
| F | 1 | 1.859 | 28.917 | 47.105 | 81.971 | 136 | 16.11 | 4.27 |
| F | 1 | 1.726 | 30.227 | 49.642 | 83.572 | 189 | 21.01 | 5.82 |
| F | 1 | 1.694 | 30.353 | 50.254 | 84.000 | 203 | 22.20 | 6.23 |
| F | 1 | 1.916 | 28.801 | 47.070 | 81.934 | 135 | 16.04 | 4.23 |
| F | 1 | 1.899 | 27.534 | 46.250 | 81.490 | 121 | 14.45 | 3.80 |
| F | 1 | 1.899 | 28.801 | 47.131 | 81.975 | 136 | 16.16 | 4.27 |
| F | 1 | 1.901 | 27.558 | 46.348 | 81.542 | 122 | 14.64 | 3.86 |
| F | 1 | 1.709 | 26.592 | 48.359 | 82.906 | 168 | 18.53 | 5.17 |
| F | 1 | 1.894 | 29.563 | 47.351 | 82.088 | 139 | 16.58 | 4.38 |
| F | 1 | 1.850 | 29.623 | 47.422 | 82.136 | 141 | 16.72 | 4.43 |
| F | 1 | 1.852 | 28.615 | 47.015 | 81.926 | 135 | 15.93 | 4.23 |
| F | 1 | 1.691 | 30.399 | 50.374 | 84.081 | 206 | 22.43 | 6.31 |
| F | 1 | 1.919 | 28.582 | 46.921 | 81.850 | 132 | 15.75 | 4.15 |
| F | 1 | 1.723 | 30.467 | 49.740 | 83.633 | 191 | 21.20 | 5.88 |
| F | 1 | 1.899 | 27.435 | 46.188 | 81.455 | 120 | 14.33 | 3.77 |
| F | 1 | 1.901 | 28.709 | 47.062 | 81.935 | 135 | 16.02 | 4.24 |
| F | 1 | 1.981 | 28.831 | 46.572 | 81.633 | 125 | 15.08 | 3.94 |
| F | 1 | 1.897 | 29.544 | 47.331 | 82.076 | 139 | 16.54 | 4.37 |
| F | 1 | 1.847 | 31.784 | 48.364 | 82.624 | 156 | 18.54 | 4.90 |
| F | 1 | 1.835 | 29.406 | 47.501 | 82.201 | 143 | 16.87 | 4.49 |
| F | 1 | 1.853 | 29.507 | 47.351 | 82.097 | 140 | 16.58 | 4.39 |
| F | 1 | 1.696 | 30.649 | 50.241 | 83.980 | 203 | 22.17 | 6.21 |
| F | 1 | 1.693 | 30.807 | 50.310 | 84.025 | 204 | 22.31 | 6.26 |
| F | 1 | 1.723 | 30.291 | 49.702 | 83.612 | 190 | 21.13 | 5.86 |
| F | 1 | 1.834 | 28.973 | 47.079 | 81.952 | 135 | 16.06 | 4.25 |
| F | 1 | 1.876 | 27.065 | 46.119 | 81.419 | 119 | 14.20 | 3.74 |
| F | 1 | 1.986 | 28.963 | 46.579 | 81.634 | 125 | 15.09 | 3.94 |
| F | 1 | 1.852 | 31.629 | 48.261 | 82.566 | 154 | 18.34 | 4.84 |
| F | 1 | 1.875 | 29.343 | 47.308 | 82.073 | 139 | 16.50 | 4.37 |
| F | 1 | 1.861 | 28.852 | 47.062 | 81.947 | 135 | 16.02 | 4.25 |
| F | 1 | 1.837 | 29.288 | 47.423 | 82.156 | 142 | 16.72 | 4.45 |
| F | 1 | 1.722 | 30.475 | 49.776 | 83.653 | 191 | 21.27 | 5.90 |
| F | 1 | 1.890 | 29.392 | 47.355 | 82.088 | 139 | 16.59 | 4.38 |
| F | 1 | 1.892 | 29.508 | 47.427 | 82.128 | 141 | 16.73 | 4.42 |
| F | 1 | 1.832 | 29.058 | 47.132 | 81.981 | 136 | 16.16 | 4.28 |
| F | 1 | 1.709 | 25.901 | 48.181 | 82.812 | 165 | 18.19 | 5.08 |
| V | 1 | 1.691 | 36.894 | 54.318 | 86.362 | 748 | 11.57 | 3.28 |
| V | 1 | 1.693 | 36.792 | 54.229 | 86.308 | 744 | 11.51 | 3.26 |
| Co | 1 | 1.834 | 25.976 | 45.845 | 81.277 | 354 | 4.56 | 1.20 |
| Co | 1 | 1.852 | 25.342 | 45.396 | 81.021 | 329 | 4.27 | 1.12 |
| Co | 1 | 1.709 | 24.957 | 46.077 | 81.479 | 377 | 4.71 | 1.27 |
| Co | 1 | 1.882 | 25.427 | 45.383 | 81.006 | 328 | 4.26 | 1.11 |
| Co | 1 | 1.853 | 25.394 | 45.416 | 81.031 | 330 | 4.28 | 1.12 |
| Co | 1 | 1.876 | 25.461 | 45.405 | 81.019 | 329 | 4.28 | 1.12 |
| Co | 1 | 1.837 | 25.467 | 45.522 | 81.095 | 337 | 4.35 | 1.14 |
| Co | 1 | 1.709 | 24.883 | 46.111 | 81.498 | 379 | 4.73 | 1.27 |
| Co | 1 | 1.832 | 25.963 | 45.859 | 81.287 | 355 | 4.57 | 1.20 |
| Co | 1 | 1.835 | 25.474 | 45.534 | 81.102 | 337 | 4.36 | 1.14 |

### Limits

As a test, six supercells were drawn from the harmonic phonons' own distribution of displacements, with zero-point motion. This is the rms force that the harmonic constants miss in them, as a share of the whole, at the first of 100, 300 and 600 K where it passes 40%. A large share need not shift an element's mean frequency much.

| T (K) | All atoms of S2 | F | V | Co |
| --- | --- | --- | --- | --- |
| 600 | 47% | 49% | 48% | 42% |

The motion is harmonic, so the peaks are symmetric. These values have no error bar of their own. The potential has no spins, so magnetic order, its heat capacity and its coupling to the lattice are left out. In S2 47% of the rms force at 600 K isn't harmonic, so its values at that temperature and above are rough. No separate long-range electric term is added to the phonons, so the splitting of longitudinal from transverse optical modes is missing at Γ and rough near it.

## Optical properties of VCo5F20 in polymorph S2

It is one ordered structure, in space group P1.

#### Set-up

The cell has 52 atoms, and these vectors in Å, which fix the axes x, y and z and all fractional coordinates: a₁ = (5.2974, 0.0000, 0.0000); a₂ = (0.0024, 9.5481, 0.0000); a₃ = (1.4732, 2.4283, 13.3250). The ground state is that of r²SCAN+rVV10 in VASP, at 600 eV on a 3×2×2 mesh, with 476 valence electrons. A Hubbard U − J of 3.3 eV on the d shell of Co is added, as calculated in VASP for this composition, chosen within the range tried to match HSE06's moment, and the structure is kept as it was relaxed, without a U and with the relaxation's own spins. The spins are in the lowest collinear order that was found for a cell of 52 atoms, with opposed sublattices.

```
       N       E                     dE             d eps       ncg     rms          rms(c)
DAV:   1     0.174625121028E+05    0.17463E+05   -0.19905E+05 13245   0.391E+03
DAV:   2     0.625857853604E+04   -0.11204E+05   -0.10216E+05 11680   0.166E+03
DAV:   3     0.144809140588E+04   -0.48105E+04   -0.45338E+04 16095   0.107E+03
DAV:   4     0.579010352922E+02   -0.13902E+04   -0.12501E+04 17890   0.723E+02
DAV:   5    -0.385238497137E+03   -0.44314E+03   -0.37957E+03 18080   0.558E+02
DAV:   6    -0.574832210363E+03   -0.18959E+03   -0.17665E+03 18240   0.350E+02    0.671E+01
DAV:   7    -0.441396507643E+03    0.13344E+03   -0.81218E+02 18230   0.253E+02    0.636E+01
DAV:   8    -0.453402586877E+03   -0.12006E+02   -0.26844E+02 18230   0.135E+02    0.627E+01
DAV:   9    -0.445840342810E+03    0.75622E+01   -0.89403E+01 18220   0.917E+01    0.573E+01
DAV:  10    -0.440231155159E+03    0.56092E+01   -0.33654E+01 18240   0.503E+01    0.508E+01
DAV:  11    -0.423884471206E+03    0.16347E+02   -0.17785E+01 17890   0.574E+01    0.461E+01
DAV:  12    -0.394572673452E+03    0.29312E+02   -0.40825E+01 17420   0.135E+02    0.273E+01
DAV:  13    -0.389059426528E+03    0.55132E+01   -0.50101E+01 17990   0.167E+02    0.236E+01
DAV:  14    -0.391121504463E+03   -0.20621E+01   -0.13311E+01 17600   0.689E+01    0.216E+01
DAV:  15    -0.390871939435E+03    0.24957E+00   -0.21762E+00 18240   0.260E+01    0.194E+01
DAV:  16    -0.391070804074E+03   -0.19886E+00   -0.34839E+00 17580   0.391E+01    0.138E+01
DAV:  17    -0.390974525899E+03    0.96278E-01   -0.46620E+00 18000   0.422E+01    0.819E+00
DAV:  18    -0.391758249137E+03   -0.78372E+00   -0.24857E+00 16590   0.448E+01    0.661E+00
DAV:  19    -0.391764301360E+03   -0.60522E-02   -0.63157E-01 17900   0.138E+01    0.571E+00
DAV:  20    -0.391850223821E+03   -0.85922E-01   -0.29999E-01 17400   0.176E+01    0.349E+00
DAV:  21    -0.391762003532E+03    0.88220E-01   -0.13882E-01 18180   0.834E+00    0.281E+00
DAV:  22    -0.391753935153E+03    0.80684E-02   -0.64841E-02 18170   0.604E+00    0.190E+00
DAV:  23    -0.391774054105E+03   -0.20119E-01   -0.58646E-02 18180   0.694E+00    0.113E+00
DAV:  24    -0.391771901424E+03    0.21527E-02   -0.23152E-02 18200   0.281E+00    0.843E-01
DAV:  25    -0.391771776779E+03    0.12464E-03   -0.12356E-02 18050   0.330E+00    0.606E-01
DAV:  26    -0.391774403711E+03   -0.26269E-02   -0.14125E-02 18120   0.160E+00    0.516E-01
DAV:  27    -0.391776101564E+03   -0.16979E-02   -0.41717E-03 16760   0.194E+00    0.391E-01
DAV:  28    -0.391778577960E+03   -0.24764E-02   -0.53197E-03 17900   0.123E+00    0.418E-01
DAV:  29    -0.391779460009E+03   -0.88205E-03   -0.25831E-03 16380   0.151E+00    0.312E-01
DAV:  30    -0.391780368765E+03   -0.90876E-03   -0.18553E-03 17800   0.107E+00    0.284E-01
DAV:  31    -0.391781254552E+03   -0.88579E-03   -0.10429E-03 17960   0.507E-01    0.273E-01
DAV:  32    -0.391783261032E+03   -0.20065E-02   -0.16275E-03 16570   0.101E+00    0.260E-01
DAV:  33    -0.391784052832E+03   -0.79180E-03   -0.86515E-04 17760   0.423E-01    0.255E-01
DAV:  34    -0.391786078370E+03   -0.20255E-02   -0.96346E-04 13320   0.880E-01    0.249E-01
DAV:  35    -0.391786887689E+03   -0.80932E-03   -0.56287E-04 12710   0.397E-01    0.245E-01
DAV:  36    -0.391789955241E+03   -0.30676E-02   -0.27476E-03 16300   0.142E+00    0.251E-01
DAV:  37    -0.391791664729E+03   -0.17095E-02   -0.15481E-03 17780   0.774E-01    0.253E-01
DAV:  38    -0.391793831189E+03   -0.21665E-02   -0.14209E-03 15900   0.101E+00    0.251E-01
DAV:  39    -0.391796400343E+03   -0.25692E-02   -0.21006E-03 16630   0.115E+00    0.254E-01
DAV:  40    -0.391795853239E+03    0.54710E-03   -0.69975E-04 15630   0.376E-01    0.250E-01
DAV:  41    -0.391796485093E+03   -0.63185E-03   -0.15793E-04  9290   0.325E-01    0.252E-01
DAV:  42    -0.391790471608E+03    0.60135E-02   -0.52084E-03 16720   0.241E+00    0.269E-01
DAV:  43    -0.391789307889E+03    0.11637E-02   -0.20254E-03 17200   0.695E-01    0.286E-01
DAV:  44    -0.391792456387E+03   -0.31485E-02   -0.15797E-03 16310   0.125E+00    0.291E-01
DAV:  45    -0.391797012323E+03   -0.45559E-02   -0.49894E-03 17360   0.201E+00    0.282E-01
DAV:  46    -0.391803359652E+03   -0.63473E-02   -0.10174E-02 17930   0.298E+00    0.247E-01
DAV:  47    -0.391803816048E+03   -0.45640E-03   -0.31977E-03 17250   0.397E-01    0.231E-01
DAV:  48    -0.391804513220E+03   -0.69717E-03   -0.58550E-04 15460   0.464E-01    0.230E-01
DAV:  49    -0.391804435293E+03    0.77927E-04   -0.19461E-04 10830   0.143E-01    0.229E-01
DAV:  50    -0.391803901748E+03    0.53355E-03   -0.47974E-05  7500   0.213E-01    0.231E-01
DAV:  51    -0.391807121617E+03   -0.32199E-02   -0.15627E-03 15300   0.140E+00    0.216E-01
DAV:  52    -0.391806859888E+03    0.26173E-03   -0.39500E-04 13910   0.282E-01    0.213E-01
DAV:  53    -0.391808840872E+03   -0.19810E-02   -0.21581E-03 16980   0.158E+00    0.220E-01
DAV:  54    -0.391811031070E+03   -0.21902E-02   -0.24888E-03 17110   0.106E+00    0.252E-01
DAV:  55    -0.391814204191E+03   -0.31731E-02   -0.37443E-03 17000   0.196E+00    0.333E-01
DAV:  56    -0.391815057055E+03   -0.85286E-03   -0.25346E-03 17530   0.803E-01    0.408E-01
DAV:  57    -0.391815176117E+03   -0.11906E-03   -0.55056E-04 15070   0.413E-01    0.395E-01
DAV:  58    -0.391815327784E+03   -0.15167E-03   -0.11219E-04  9520   0.196E-01    0.406E-01
DAV:  59    -0.391815469005E+03   -0.14122E-03   -0.38421E-05  7650   0.109E-01    0.407E-01
DAV:  60    -0.391816206849E+03   -0.73784E-03   -0.35268E-04 10590   0.575E-01    0.406E-01
DAV:  61    -0.391816243315E+03   -0.36466E-04   -0.21974E-04 14680   0.922E-02    0.410E-01
DAV:  62    -0.391815740086E+03    0.50323E-03   -0.79996E-05  7880   0.382E-01    0.388E-01
DAV:  63    -0.391816425485E+03   -0.68540E-03   -0.11839E-04  8390   0.478E-01    0.401E-01
DAV:  64    -0.391816445178E+03   -0.19693E-04   -0.87811E-05  8240   0.271E-01    0.416E-01
DAV:  65    -0.391817132392E+03   -0.68721E-03   -0.54982E-04 13860   0.593E-01    0.441E-01
DAV:  66    -0.391818331065E+03   -0.11987E-02   -0.13022E-03 17450   0.960E-01    0.492E-01
DAV:  67    -0.391820494590E+03   -0.21635E-02   -0.29925E-03 17140   0.164E+00    0.556E-01
DAV:  68    -0.391823461178E+03   -0.29666E-02   -0.74453E-03 17880   0.268E+00    0.649E-01
DAV:  69    -0.391825691974E+03   -0.22308E-02   -0.32551E-03 17500   0.731E-01    0.624E-01
DAV:  70    -0.391826792972E+03   -0.11010E-02   -0.76074E-04 15880   0.469E-01    0.622E-01
DAV:  71    -0.391826968754E+03   -0.17578E-03   -0.22559E-04 12300   0.148E-01    0.626E-01
DAV:  72    -0.391827599611E+03   -0.63086E-03   -0.11325E-03 15930   0.103E+00    0.669E-01
DAV:  73    -0.391828293886E+03   -0.69427E-03   -0.43940E-04 12260   0.324E-01    0.659E-01
DAV:  74    -0.391829030388E+03   -0.73650E-03   -0.10467E-04  9480   0.246E-01    0.634E-01
DAV:  75    -0.391828985698E+03    0.44689E-04   -0.10030E-04  9810   0.105E-01    0.636E-01
DAV:  76    -0.391829011684E+03   -0.25986E-04   -0.15003E-05  6200   0.146E-01    0.625E-01
DAV:  77    -0.391829971464E+03   -0.95978E-03   -0.13457E-03 15310   0.130E+00    0.671E-01
DAV:  78    -0.391830909091E+03   -0.93763E-03   -0.56964E-04 12920   0.413E-01    0.661E-01
DAV:  79    -0.391832227994E+03   -0.13189E-02   -0.17121E-03 16100   0.121E+00    0.671E-01
DAV:  80    -0.391833370751E+03   -0.11428E-02   -0.97492E-04 16730   0.626E-01    0.642E-01
DAV:  81    -0.391834356024E+03   -0.98527E-03   -0.25108E-04 11430   0.322E-01    0.610E-01
DAV:  82    -0.391834280442E+03    0.75582E-04   -0.95553E-04 15090   0.920E-01    0.618E-01
DAV:  83    -0.391833788861E+03    0.49158E-03   -0.43174E-04 13820   0.629E-01    0.609E-01
DAV:  84    -0.391833728215E+03    0.60645E-04   -0.69620E-05  8310   0.129E-01    0.607E-01
DAV:  85    -0.391833900548E+03   -0.17233E-03   -0.31143E-05  7230   0.201E-01    0.612E-01
DAV:  86    -0.391834105108E+03   -0.20456E-03   -0.53267E-05  7880   0.207E-01    0.615E-01
DAV:  87    -0.391834503291E+03   -0.39818E-03   -0.21205E-04  9470   0.470E-01    0.604E-01
DAV:  88    -0.391833885152E+03    0.61814E-03   -0.57890E-04 11060   0.919E-01    0.607E-01
DAV:  89    -0.391833856506E+03    0.28647E-04   -0.75669E-05  7950   0.148E-01    0.605E-01
DAV:  90    -0.391833694710E+03    0.16180E-03   -0.57390E-05  8030   0.200E-01    0.607E-01
DAV:  91    -0.391835168969E+03   -0.14743E-02   -0.18714E-03 14980   0.149E+00    0.603E-01
DAV:  92    -0.391818810315E+03    0.16359E-01   -0.39743E-02 17530   0.694E+00    0.408E-01
DAV:  93    -0.391825244385E+03   -0.64341E-02   -0.11156E-02 17740   0.853E-01    0.325E-01
DAV:  94    -0.391826099671E+03   -0.85529E-03   -0.12505E-03 16270   0.333E-01    0.310E-01
DAV:  95    -0.391824657870E+03    0.14418E-02   -0.24622E-03 15220   0.747E-01    0.318E-01
DAV:  96    -0.391824552156E+03    0.10571E-03   -0.26677E-04  9960   0.141E-01    0.317E-01
DAV:  97    -0.391830503360E+03   -0.59512E-02   -0.18611E-02 16300   0.230E+00    0.235E-01
DAV:  98    -0.391823171631E+03    0.73317E-02   -0.23800E-02 16750   0.344E+00    0.236E-01
DAV:  99    -0.391824711494E+03   -0.15399E-02   -0.17805E-03 16640   0.348E-01    0.222E-01
DAV: 100    -0.391825119641E+03   -0.40815E-03   -0.23121E-04 11490   0.208E-01    0.219E-01
DAV: 101    -0.391825009917E+03    0.10972E-03   -0.51750E-05  8490   0.123E-01    0.218E-01
DAV: 102    -0.391830234133E+03   -0.52242E-02   -0.11981E-02 16640   0.275E+00    0.204E-01
DAV: 103    -0.391829601942E+03    0.63219E-03   -0.15341E-03 16130   0.647E-01    0.203E-01
DAV: 104    -0.391828775785E+03    0.82616E-03   -0.46418E-04 10980   0.566E-01    0.202E-01
DAV: 105    -0.391828599025E+03    0.17676E-03   -0.10515E-04  9620   0.122E-01    0.202E-01
DAV: 106    -0.391828248632E+03    0.35039E-03   -0.49430E-05  7370   0.169E-01    0.203E-01
DAV: 107    -0.391829828526E+03   -0.15799E-02   -0.59138E-04 11270   0.740E-01    0.188E-01
DAV: 108    -0.391829960208E+03   -0.13168E-03   -0.83290E-05  7930   0.786E-02    0.187E-01
DAV: 109    -0.391829681369E+03    0.27884E-03   -0.29170E-05  6640   0.162E-01    0.196E-01
DAV: 110    -0.391829761734E+03   -0.80365E-04   -0.12309E-05  5950   0.697E-02    0.197E-01
DAV: 111    -0.391829894073E+03   -0.13234E-03   -0.10450E-05  5970   0.120E-01    0.191E-01
DAV: 112    -0.391828831484E+03    0.10626E-02   -0.24033E-04  9030   0.516E-01    0.198E-01
DAV: 113    -0.391828699002E+03    0.13248E-03   -0.49071E-05  7660   0.935E-02    0.198E-01
DAV: 114    -0.391828739502E+03   -0.40499E-04   -0.14762E-05  5910   0.120E-01    0.201E-01
DAV: 115    -0.391830156456E+03   -0.14170E-02   -0.57089E-04  9880   0.644E-01    0.192E-01
DAV: 116    -0.391828874958E+03    0.12815E-02   -0.37085E-04 11740   0.624E-01    0.213E-01
DAV: 117    -0.391832291780E+03   -0.34168E-02   -0.75826E-03 17420   0.240E+00    0.219E-01
DAV: 118    -0.391832848410E+03   -0.55663E-03   -0.14694E-03 16770   0.233E-01    0.215E-01
DAV: 119    -0.391832009118E+03    0.83929E-03   -0.44590E-04  9780   0.549E-01    0.214E-01
DAV: 120    -0.391831784374E+03    0.22474E-03   -0.13204E-04  9600   0.175E-01    0.216E-01
DAV: 121    -0.391833077262E+03   -0.12929E-02   -0.48647E-04 10490   0.575E-01    0.202E-01
DAV: 122    -0.391836566223E+03   -0.34890E-02   -0.77769E-03 17340   0.219E+00    0.213E-01
DAV: 123    -0.391837621430E+03   -0.10552E-02   -0.16760E-03 17480   0.334E-01    0.220E-01
DAV: 124    -0.391837824627E+03   -0.20320E-03   -0.16745E-04 10580   0.147E-01    0.219E-01
DAV: 125    -0.391838404764E+03   -0.58014E-03   -0.11902E-04  8480   0.306E-01    0.211E-01
DAV: 126    -0.391839327887E+03   -0.92312E-03   -0.45263E-04 11260   0.598E-01    0.196E-01
DAV: 127    -0.391841177732E+03   -0.18498E-02   -0.35929E-03 17170   0.170E+00    0.217E-01
DAV: 128    -0.391841572006E+03   -0.39427E-03   -0.90090E-04 15800   0.233E-01    0.219E-01
DAV: 129    -0.391841596712E+03   -0.24706E-04   -0.89465E-05  9540   0.902E-02    0.219E-01
DAV: 130    -0.391841257858E+03    0.33885E-03   -0.63215E-05  8320   0.330E-01    0.214E-01
DAV: 131    -0.391840718944E+03    0.53891E-03   -0.20032E-04 10040   0.425E-01    0.206E-01
DAV: 132    -0.391840716848E+03    0.20962E-05   -0.19689E-04 10240   0.322E-01    0.190E-01
DAV: 133    -0.391840503124E+03    0.21372E-03   -0.71493E-05  8160   0.215E-01    0.188E-01
DAV: 134    -0.391840092189E+03    0.41094E-03   -0.12096E-04  8980   0.257E-01    0.186E-01
DAV: 135    -0.391840055181E+03    0.37007E-04   -0.15711E-04  9520   0.147E-01    0.188E-01
DAV: 136    -0.391839762065E+03    0.29312E-03   -0.50542E-05  7690   0.190E-01    0.193E-01
DAV: 137    -0.391839775340E+03   -0.13275E-04   -0.24464E-04 10160   0.528E-01    0.236E-01
DAV: 138    -0.391839814462E+03   -0.39121E-04   -0.13007E-04 10950   0.819E-02    0.235E-01
DAV: 139    -0.391839701967E+03    0.11249E-03   -0.13667E-05  6140   0.114E-01    0.234E-01
DAV: 140    -0.391839810434E+03   -0.10847E-03   -0.10519E-05  5910   0.126E-01    0.234E-01
DAV: 141    -0.391839987474E+03   -0.17704E-03   -0.39311E-05  6110   0.206E-01    0.231E-01
DAV: 142    -0.391836620971E+03    0.33665E-02   -0.43702E-03 16340   0.224E+00    0.194E-01
DAV: 143    -0.391836727334E+03   -0.10636E-03   -0.12612E-03 15980   0.192E-01    0.183E-01
DAV: 144    -0.391836354593E+03    0.37274E-03   -0.15539E-04  8870   0.309E-01    0.183E-01
DAV: 145    -0.391837812588E+03   -0.14580E-02   -0.57333E-04 13500   0.823E-01    0.180E-01
DAV: 146    -0.391837663972E+03    0.14862E-03   -0.79702E-05  8620   0.198E-01    0.176E-01
DAV: 147    -0.391839409514E+03   -0.17455E-02   -0.17047E-03 15990   0.131E+00    0.182E-01
DAV: 148    -0.391839679419E+03   -0.26990E-03   -0.41834E-04 14060   0.128E-01    0.184E-01
DAV: 149    -0.391839544221E+03    0.13520E-03   -0.34088E-05  7920   0.146E-01    0.189E-01
DAV: 150    -0.391839401142E+03    0.14308E-03   -0.90523E-05  8940   0.292E-01    0.191E-01
DAV: 151    -0.391840117477E+03   -0.71633E-03   -0.11743E-03 15800   0.928E-01    0.224E-01
DAV: 152    -0.391839713888E+03    0.40359E-03   -0.36480E-04 13900   0.505E-01    0.237E-01
DAV: 153    -0.391839196914E+03    0.51697E-03   -0.19278E-04 10520   0.360E-01    0.246E-01
DAV: 154    -0.391838981675E+03    0.21524E-03   -0.63469E-05  7880   0.181E-01    0.243E-01
DAV: 155    -0.391838969716E+03    0.11959E-04   -0.64845E-05  8820   0.832E-02
   1 F= -.39183897E+03 E0= -.39183897E+03  d E =-.837532E-16  mag=    -0.0021
```

Its density was then held while many empty bands were found on other meshes. ε₂ is the sum of the squared dipoles of all the vertical transitions at each energy, broadened by Gaussians of 0.1 eV, since tetrahedra need too much memory in so large a cell. This treats electrons and holes as independent, so it has no excitons, no local fields and no transitions that need a phonon. These are the optical run's main settings.

```
ENCUT = 600
NBANDS = 433
ISMEAR = 0
SIGMA = 0.1
ISPIN = 2
LDAU = True
LDAUL = -1 -1 2
LDAUU = 0.0 0.0 3.3
METAGGA = R2SCAN
LUSE_VDW = True
BPARAM = 11.95
CPARAM = 0.0093
ICHARG = 11
LOPTICS = True
OMEGAMAX = 120
NEDOS = 12001
CSHIFT = 1e-06
```

#### Convergence

On the 2×1×1 mesh VASP's real part begins with the static tensor:

```
  frequency dependent      REAL DIELECTRIC FUNCTION (independent particle, no local field effects) density-density
     E(ev)        X           Y           Z
    0.000000    2.748640    2.915070    2.877085
```

On the 3×2×2 mesh VASP's real part begins with the static tensor:

```
  frequency dependent      REAL DIELECTRIC FUNCTION (independent particle, no local field effects) density-density
     E(ev)        X           Y           Z
    0.000000    2.750855    2.921179    2.897398
```

| Mesh | Distinct points | Bands | Complete to (eV) | Least direct gap (eV) | ε₁(0) along x | Along y | Along z | Mean |
| --- | --- | --- | --- | --- | --- | --- | --- | --- |
| 2×1×1 | 2 | 450 | 30.12 | 2.603 | 2.748 | 2.915 | 2.877 | 2.847 |
| 3×2×2 | 8 | 480 | 32.16 | 2.615 | 2.751 | 2.921 | 2.897 | 2.856 |

A run is complete up to its top band's lowest level, measured from the valence top. VASP rounds the number of bands up to suit its processors, so two meshes can have unlike numbers. The finer mesh is the one used from here on. As a check, the static limit was also summed directly from the dipoles at the mesh's points, as ε = 1 + (8π e²/V) Σ w r²/ΔE, where r² is the squared dipole as a mean over x, y and z, with e² = 14.400 eV Å, V = 673.97 Å³ and w each point's weight with its spins. That gives 2.856, against 2.856 from VASP. Up to 28 eV, where both runs are complete, this sum is 2.790 on the coarser mesh and 2.779 on the finer. The table shows how this sum and the oscillator strengths build up with the transitions' energy.

| Up to (eV) | ε₁(0) so far | Electrons' worth of strength |
| --- | --- | --- |
| 3 | 1.005 | 0.02 |
| 4 | 1.191 | 1.26 |
| 5 | 1.633 | 5.64 |
| 6 | 1.842 | 8.70 |
| 7 | 2.006 | 12.05 |
| 8 | 2.116 | 15.05 |
| 9 | 2.195 | 17.88 |
| 10 | 2.242 | 19.94 |
| 12 | 2.300 | 23.36 |
| 14 | 2.361 | 28.36 |
| 16 | 2.432 | 36.30 |
| 18 | 2.497 | 45.47 |
| 20 | 2.570 | 58.27 |
| 22 | 2.643 | 74.14 |
| 24 | 2.699 | 88.50 |
| 26 | 2.746 | 102.67 |
| 28 | 2.779 | 114.51 |
| 30 | 2.803 | 124.19 |
| all | 2.856 | 168.78 |

A complete set of bands would give about the cell's 476 electrons, so 307 are missing, all in transitions above 32.16 eV. One electron's strength at the energy ΔE adds (4π e² ħ²/mV)/ΔE² = 2.05 eV²/ΔE² to the static permittivity. So the permittivity here is too low, by at most 307 × 2.05/32.16² = 0.61, and by less as far as those transitions lie higher.

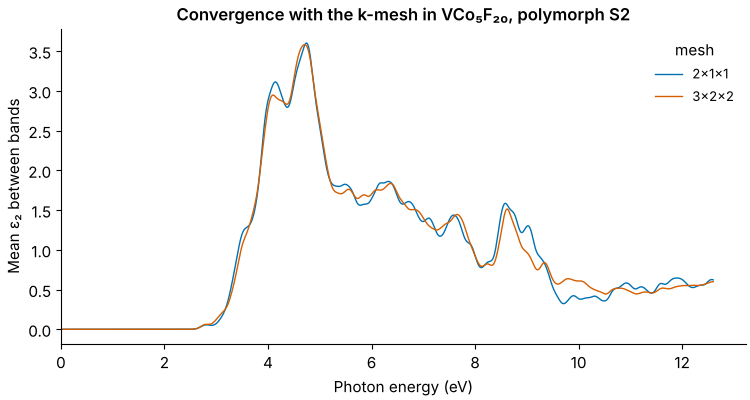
The mean ε₂ of transitions between bands on each k-mesh, as calculated, with no shift and no further smoothing.

#### The gap

The band edges were sought on the finer mesh and in a further run at the held density, at Γ and at the points where the band edges lay without a U. These are VASP's levels in eV round the gap, where the edges and the least direct gap lie.

```
 spin component 2
 k-point     1 :       0.3333    0.0000    0.0000
  band No.  band energies     occupation
    237      -1.9427      1.00000
    238      -1.7732      1.00000
    239       0.8423      0.00000
    240       0.9118      0.00000
 spin component 2
 k-point     3 :       0.0000    0.0000    0.0000
  band No.  band energies     occupation
    237      -1.9920      1.00000
    238      -1.8278      1.00000
    239       0.8380      0.00000
    240       0.8872      0.00000
```

So r²SCAN+rVV10+U has the valence top at (0.333, 0, 0), spin 2 and the conduction bottom at Γ, spin 2, and its gap is 0.8380 − (-1.7732) = 2.611 eV. The least direct gap is 2.615 eV, at (0.333, 0, 0), spin 2.

A semilocal functional tends to make gaps too narrow, so the levels were calculated again in the hybrid HSE06, with no U. A gap needs fewer k-points than a spectrum does. It was run at 500 eV on a 3×2×1 mesh, with the points where the band edges lay without a U added at no weight where the mesh lacks them. r²SCAN+U was run first with the same settings and no rVV10, to give the starting orbitals and a gap to compare with.

```
 spin component 1
 k-point     1 :       0.0000    0.0000    0.0000
  band No.  band energies     occupation
    237      -1.9978      1.00000
    238      -1.8310      1.00000
    239       0.8552      0.00000
    240       0.9180      0.00000
 k-point     2 :       0.3333    0.0000    0.0000
  band No.  band energies     occupation
    237      -2.0146      1.00000
    238      -1.7794      1.00000
    239       0.8641      0.00000
    240       0.9090      0.00000
 k-point     3 :       0.0000    0.5000    0.0000
  band No.  band energies     occupation
    237      -2.0082      1.00000
    238      -1.8272      1.00000
    239       0.8693      0.00000
    240       0.9127      0.00000
 k-point     4 :       0.3333    0.5000    0.0000
  band No.  band energies     occupation
    237      -2.0118      1.00000
    238      -1.7809      1.00000
    239       0.8698      0.00000
    240       0.9127      0.00000
 k-point     5 :       0.0000    0.3333    0.0000
  band No.  band energies     occupation
    237      -2.0056      1.00000
    238      -1.8281      1.00000
    239       0.8655      0.00000
    240       0.9143      0.00000
 spin component 2
 k-point     1 :       0.0000    0.0000    0.0000
  band No.  band energies     occupation
    237      -2.0062      1.00000
    238      -1.7937      1.00000
    239       0.8542      0.00000
    240       0.8897      0.00000
 k-point     2 :       0.3333    0.0000    0.0000
  band No.  band energies     occupation
    237      -1.9983      1.00000
    238      -1.7458      1.00000
    239       0.8590      0.00000
    240       0.8908      0.00000
 k-point     3 :       0.0000    0.5000    0.0000
  band No.  band energies     occupation
    237      -1.9945      1.00000
    238      -1.7928      1.00000
    239       0.8575      0.00000
    240       0.8920      0.00000
 k-point     4 :       0.3333    0.5000    0.0000
  band No.  band energies     occupation
    237      -1.9983      1.00000
    238      -1.7475      1.00000
    239       0.8602      0.00000
    240       0.8909      0.00000
 k-point     5 :       0.0000    0.3333    0.0000
  band No.  band energies     occupation
    237      -1.9972      1.00000
    238      -1.7929      1.00000
    239       0.8567      0.00000
    240       0.8913      0.00000
```

Its gap is 0.8542 − (-1.7458) = 2.600 eV, and its least direct gap among these few points 2.605 eV. The hybrid then took these settings and cycles.

```
ENCUT = 500
NBANDS = 300
ISPIN = 2
GGA = PE
LHFCALC = True
HFSCREEN = 0.20787
PRECFOCK = Fast
```

```
       N       E                     dE             d eps       ncg     rms          rms(c)
DAV:   1    -0.368445993339E+03   -0.36845E+03   -0.48264E+00  9780   0.408E+01    0.355E+00
DAV:   2    -0.368265970150E+03    0.18002E+00   -0.80048E-01 10740   0.111E+01    0.163E+00
DAV:   3    -0.368294333305E+03   -0.28363E-01   -0.13215E-01 10860   0.634E+00    0.170E+00
DAV:   4    -0.368283465034E+03    0.10868E-01   -0.25300E-02 10200   0.162E+00    0.111E+00
DAV:   5    -0.368283534800E+03   -0.69766E-04   -0.15692E-02 10800   0.126E+00    0.675E-01
DAV:   6    -0.368283119412E+03    0.41539E-03   -0.12665E-03  5940   0.695E-01    0.488E-01
DAV:   7    -0.368283005978E+03    0.11343E-03   -0.58197E-04  4800   0.454E-01
   1 F= -.36828301E+03 E0= -.36828301E+03  d E =-.608357E-83  mag=    -0.0000
```

These are its levels at every point that was run.

```
 spin component 1
 k-point     1 :       0.0000    0.0000    0.0000
  band No.  band energies     occupation
    237      -2.8875      1.00000
    238      -2.6216      1.00000
    239       1.0479      0.00000
    240       1.1127      0.00000
 k-point     2 :       0.3333    0.0000    0.0000
  band No.  band energies     occupation
    237      -2.8945      1.00000
    238      -2.5986      1.00000
    239       1.0580      0.00000
    240       1.1143      0.00000
 k-point     3 :       0.0000    0.5000    0.0000
  band No.  band energies     occupation
    237      -2.9002      1.00000
    238      -2.6202      1.00000
    239       1.0636      0.00000
    240       1.1153      0.00000
 k-point     4 :       0.3333    0.5000    0.0000
  band No.  band energies     occupation
    237      -2.8943      1.00000
    238      -2.5990      1.00000
    239       1.0638      0.00000
    240       1.1232      0.00000
 k-point     5 :       0.0000    0.3333    0.0000
  band No.  band energies     occupation
    237      -2.8968      1.00000
    238      -2.6203      1.00000
    239       1.0595      0.00000
    240       1.1166      0.00000
 spin component 2
 k-point     1 :       0.0000    0.0000    0.0000
  band No.  band energies     occupation
    237      -2.9177      1.00000
    238      -2.5773      1.00000
    239       1.0389      0.00000
    240       1.0728      0.00000
 k-point     2 :       0.3333    0.0000    0.0000
  band No.  band energies     occupation
    237      -2.8796      1.00000
    238      -2.5509      1.00000
    239       1.0453      0.00000
    240       1.0759      0.00000
 k-point     3 :       0.0000    0.5000    0.0000
  band No.  band energies     occupation
    237      -2.9091      1.00000
    238      -2.5766      1.00000
    239       1.0430      0.00000
    240       1.0753      0.00000
 k-point     4 :       0.3333    0.5000    0.0000
  band No.  band energies     occupation
    237      -2.8874      1.00000
    238      -2.5515      1.00000
    239       1.0468      0.00000
    240       1.0760      0.00000
 k-point     5 :       0.0000    0.3333    0.0000
  band No.  band energies     occupation
    237      -2.9110      1.00000
    238      -2.5766      1.00000
    239       1.0420      0.00000
    240       1.0746      0.00000
```

The valence top lies at (0.333, 0, 0) in spin 2 and the conduction bottom at Γ in spin 2, so the gap is 1.0389 − (-2.5509) = 3.590 eV. Among these points the least direct gap is 3.596 eV, at (0.333, 0, 0). At the same settings the hybrid thus changes the gap by +0.990 eV. Those settings, with no rVV10, a lower cutoff and fewer points, take the gap from r²SCAN+rVV10+U's 2.611 to 2.600 eV, which no error bar here covers. Against the gap of the spectrum's own bands, HSE06's lies 3.5898 − 2.6112 = 0.9786 eV higher. Moving all their empty levels up by that puts their least direct gap at 2.615 + 0.979 = 3.59 eV.

These are the gaps within each spin, from the levels of those two runs.

| Spin | r²SCAN+U (eV) | HSE06 (eV) | Change |
| --- | --- | --- | --- |
| 1 | 2.635 | 3.647 | +1.012 |
| 2 | 2.600 | 3.590 | +0.990 |

For an error bar both were run again on a 2×1×1 mesh. First r²SCAN+U, then HSE06:

```
 spin component 2
 k-point     2 :       0.5000    0.0000    0.0000
  band No.  band energies     occupation
    237      -1.8930      1.00000
    238      -1.7699      1.00000
    239       0.8503      0.00000
    240       0.9331      0.00000
 spin component 1
 k-point     1 :       0.0000    0.0000    0.0000
  band No.  band energies     occupation
    237      -1.9734      1.00000
    238      -1.8427      1.00000
    239       0.8410      0.00000
    240       0.8989      0.00000
```

```
 spin component 2
 k-point     2 :       0.5000    0.0000    0.0000
  band No.  band energies     occupation
    237      -2.7936      1.00000
    238      -2.5866      1.00000
    239       1.0415      0.00000
    240       1.1074      0.00000
 spin component 2
 k-point     1 :       0.0000    0.0000    0.0000
  band No.  band energies     occupation
    237      -2.8253      1.00000
    238      -2.6201      1.00000
    239       1.0361      0.00000
    240       1.0814      0.00000
```

Here the gaps are 0.8410 − (-1.7699) = 2.611 eV and 1.0361 − (-2.5866) = 3.623 eV, so the hybrid's change is +1.012 eV. HSE06's gaps on the two meshes differ by |3.5898 − 3.6227| = 0.0329 eV.

Spin–orbit coupling was left out, since without a U no p, d or f shell of arsenic or a heavier element makes up 5% of either band edge.

#### Which transitions are allowed

A transition's oscillator strength along an axis is f = ΔE |r|² / (ħ²/2m), with r the dipole between its two states, read from VASP's file WAVEDER. It is added up over degenerate levels, for one spin. ħ²/2m is 3.810 eV Å². Here and below, physical constants are CODATA's. V1 is the highest filled band and C1 the lowest empty one. Here a transition counts as allowed if f reaches 0.05 along some axis, as forbidden if it stays under 0.001, and as weak in between. These are the lowest at the points of the further run, among those from at most the 11 highest filled bands to at most the 7 lowest empty ones, with r²SCAN+rVV10+U's own energies.

At (0.333, 0, 0):

| ΔE (eV) | Spin | From | To | r² along x, y, z (Å²) | f along x | f along y | f along z | Kind |
| --- | --- | --- | --- | --- | --- | --- | --- | --- |
| 2.615 | 2 | V1 (Co d 52% and F p 48%) | C1 (Co d 86% and F p 10%) | 0.0000, 0.0001, 0.0001 | 0.0000 | 0.0001 | 0.0000 | forbidden |
| 2.639 | 1 | V1 (F p 50% and Co d 49%) | C1 (Co d 80% and F p 10%) | 0.0000, 0.0000, 0.0002 | 0.0000 | 0.0000 | 0.0001 | forbidden |
| 2.685 | 2 | V1 (Co d 52% and F p 48%) | C2 (Co d 87% and F p 10%) | 0.0000, 0.0000, 0.0000 | 0.0000 | 0.0000 | 0.0000 | forbidden |
| 2.729 | 1 | V1 (F p 50% and Co d 49%) | C2 (Co d 88%) | 0.0001, 0.0001, 0.0004 | 0.0001 | 0.0000 | 0.0003 | forbidden |
| 2.731 | 2 | V1 (Co d 52% and F p 48%) | C3 (Co d 80% and F p 11%) | 0.0002, 0.0003, 0.0113 | 0.0001 | 0.0002 | 0.0081 | weak |
| 2.739 | 2 | V1 (Co d 52% and F p 48%) | C4 (Co d 80% and F p 11%) | 0.0001, 0.0001, 0.0060 | 0.0001 | 0.0000 | 0.0043 | weak |
| 2.764 | 1 | V1 (F p 50% and Co d 49%) | C3 (Co d 87% and F p 12%) | 0.0001, 0.0001, 0.0014 | 0.0000 | 0.0000 | 0.0010 | weak |
| 2.775 | 2 | V1 (Co d 52% and F p 48%) | C5 (Co d 89%) | 0.0002, 0.0003, 0.0002 | 0.0001 | 0.0002 | 0.0001 | forbidden |
| 2.785 | 2 | V2 (F p 54% and Co d 46%) | C1 (Co d 86% and F p 10%) | 0.0006, 0.0001, 0.0012 | 0.0005 | 0.0001 | 0.0009 | forbidden |
| 2.789 | 1 | V1 (F p 50% and Co d 49%) | C4 (Co d 88% and F p 11%) | 0.0001, 0.0008, 0.0017 | 0.0001 | 0.0006 | 0.0013 | weak |
| 2.802 | 1 | V2 (F p 54% and Co d 45%) | C1 (Co d 80% and F p 10%) | 0.0001, 0.0000, 0.0006 | 0.0001 | 0.0000 | 0.0004 | forbidden |
| 2.809 | 1 | V1 (F p 50% and Co d 49%) | C5 (Co d 89% and F p 11%) | 0.0008, 0.0001, 0.0157 | 0.0006 | 0.0001 | 0.0115 | weak |

At (0, 0.333, 0):

| ΔE (eV) | Spin | From | To | r² along x, y, z (Å²) | f along x | f along y | f along z | Kind |
| --- | --- | --- | --- | --- | --- | --- | --- | --- |
| 2.666 | 2 | V1 (Co d 56% and F p 44%) | C1 (Co d 87% and F p 10%) | 0.0000, 0.0000, 0.0000 | 0.0000 | 0.0000 | 0.0000 | forbidden |
| 2.695 | 1 | V1 (Co d 54% and F p 46%) | C1 (Co d 79% and F p 11%) | 0.0000, 0.0000, 0.0002 | 0.0000 | 0.0000 | 0.0001 | forbidden |
| 2.714 | 2 | V1 (Co d 56% and F p 44%) | C2 (Co d 87%) | 0.0000, 0.0000, 0.0004 | 0.0000 | 0.0000 | 0.0003 | forbidden |
| 2.770 | 1 | V1 (Co d 54% and F p 46%) | C2 (Co d 89%) | 0.0000, 0.0000, 0.0003 | 0.0000 | 0.0000 | 0.0002 | forbidden |
| 2.773 | 2 | V1 (Co d 56% and F p 44%) | C3 (Co d 72%, V d 16% and F p 11%) | 0.0000, 0.0004, 0.0009 | 0.0000 | 0.0003 | 0.0006 | forbidden |
| 2.783 | 1 | V1 (Co d 54% and F p 46%) | C3 (Co d 89%) | 0.0000, 0.0000, 0.0008 | 0.0000 | 0.0000 | 0.0006 | forbidden |
| 2.793 | 2 | V1 (Co d 56% and F p 44%) | C4 (Co d 86% and F p 11%) | 0.0032, 0.0000, 0.0029 | 0.0024 | 0.0000 | 0.0021 | weak |
| 2.801 | 1 | V2 (F p 54% and Co d 46%) | C1 (Co d 79% and F p 11%) | 0.0001, 0.0002, 0.0005 | 0.0001 | 0.0001 | 0.0003 | forbidden |
| 2.819 | 2 | V1 (Co d 56% and F p 44%) | C5 (Co d 88%) | 0.0017, 0.0018, 0.0000 | 0.0013 | 0.0013 | 0.0000 | weak |
| 2.828 | 2 | V2 (F p 65% and Co d 33%) | C1 (Co d 87% and F p 10%) | 0.0003, 0.0001, 0.0024 | 0.0002 | 0.0001 | 0.0018 | weak |
| 2.849 | 1 | V1 (Co d 54% and F p 46%) | C4 (Co d 87% and F p 12%) | 0.0002, 0.0001, 0.0000 | 0.0001 | 0.0001 | 0.0000 | forbidden |
| 2.869 | 1 | V1 (Co d 54% and F p 46%) | C5 (Co d 89% and F p 11%) | 0.0035, 0.0001, 0.0041 | 0.0026 | 0.0000 | 0.0031 | weak |

At Γ:

| ΔE (eV) | Spin | From | To | r² along x, y, z (Å²) | f along x | f along y | f along z | Kind |
| --- | --- | --- | --- | --- | --- | --- | --- | --- |
| 2.666 | 2 | V1 (Co d 56% and F p 44%) | C1 (Co d 87%) | 0.0000, 0.0000, 0.0000 | 0.0000 | 0.0000 | 0.0000 | forbidden |
| 2.687 | 1 | V1 (Co d 53% and F p 46%) | C1 (Co d 81% and F p 10%) | 0.0000, 0.0000, 0.0002 | 0.0000 | 0.0000 | 0.0001 | forbidden |
| 2.715 | 2 | V1 (Co d 56% and F p 44%) | C2 (Co d 87%) | 0.0000, 0.0000, 0.0006 | 0.0000 | 0.0000 | 0.0004 | forbidden |
| 2.758 | 1 | V1 (Co d 53% and F p 46%) | C2 (Co d 88%) | 0.0000, 0.0002, 0.0004 | 0.0000 | 0.0001 | 0.0003 | forbidden |
| 2.776 | 2 | V1 (Co d 56% and F p 44%) | C3 (Co d 72%, V d 16% and F p 11%) | 0.0000, 0.0000, 0.0004 | 0.0000 | 0.0000 | 0.0003 | forbidden |
| 2.780 | 1 | V1 (Co d 53% and F p 46%) | C3 (Co d 89%) | 0.0002, 0.0000, 0.0003 | 0.0001 | 0.0000 | 0.0003 | forbidden |
| 2.783 | 1 | V2 (F p 53% and Co d 47%) | C1 (Co d 81% and F p 10%) | 0.0000, 0.0000, 0.0000 | 0.0000 | 0.0000 | 0.0000 | forbidden |
| 2.794 | 2 | V1 (Co d 56% and F p 44%) | C4 (Co d 87% and F p 11%) | 0.0027, 0.0000, 0.0030 | 0.0020 | 0.0000 | 0.0022 | weak |
| 2.821 | 2 | V1 (Co d 56% and F p 44%) | C5 (Co d 88%) | 0.0019, 0.0016, 0.0000 | 0.0014 | 0.0012 | 0.0000 | weak |
| 2.830 | 2 | V2 (F p 63% and Co d 35%) | C1 (Co d 87%) | 0.0007, 0.0000, 0.0012 | 0.0005 | 0.0000 | 0.0009 | forbidden |
| 2.847 | 1 | V1 (Co d 53% and F p 46%) | C4 (Co d 87% and F p 12%) | 0.0005, 0.0000, 0.0000 | 0.0004 | 0.0000 | 0.0000 | forbidden |
| 2.854 | 1 | V2 (F p 53% and Co d 47%) | C2 (Co d 88%) | 0.0009, 0.0000, 0.0002 | 0.0007 | 0.0000 | 0.0001 | forbidden |

The lowest transition, at (0.333, 0, 0), goes from Co d 52% and F p 48% to Co d 86% and F p 10%. It is forbidden. None of the transitions listed is allowed.

#### The spectrum

These are rows of VASP's imaginary part, every 0.1 eV and then every 0.5, on the 3×2×2 mesh, from just under the gap, before any shift.

```
  frequency dependent IMAGINARY DIELECTRIC FUNCTION (independent particle, no local field effects) density-density
     E(ev)      X         Y         Z
    2.400000    0.000001    0.000002    0.000009
    2.500000    0.000040    0.000073    0.000536
    2.600000    0.000698    0.000824    0.012504
    2.700000    0.007343    0.005885    0.083694
    2.800000    0.025678    0.023592    0.134609
    2.900000    0.052628    0.079039    0.076132
    3.000000    0.110016    0.170655    0.083568
    3.100000    0.198638    0.242784    0.148547
    3.200000    0.315664    0.317002    0.210442
    3.300000    0.452740    0.567039    0.376274
    3.400000    0.681383    0.810056    0.755881
    3.500000    0.876274    1.021561    1.259971
    3.600000    0.980430    1.200784    1.503310
    3.700000    1.243168    1.372349    1.701479
    3.800000    1.396721    1.669322    2.216723
    3.900000    1.566087    2.163441    3.125841
    4.000000    1.929487    2.694700    3.696864
    4.100000    2.257216    3.065520    3.517953
    4.200000    2.341663    3.140257    3.211456
    4.300000    2.155532    3.346442    3.054044
    4.400000    2.097510    3.655173    2.786392
    4.500000    2.444842    4.236807    2.761267
    4.600000    2.856613    4.587857    2.985631
    4.700000    3.298020    4.419439    3.068090
    4.800000    3.503192    3.995772    2.860943
    4.900000    3.098651    3.354622    2.550915
    5.000000    2.697108    2.795161    2.313035
    5.100000    2.402244    2.192450    2.017547
    5.200000    2.068982    1.702987    1.824481
    5.300000    1.787904    1.644712    1.749922
    5.400000    1.634791    1.766482    1.724258
    5.500000    1.580229    1.886466    1.745430
    5.600000    1.641352    1.807496    1.783837
    5.700000    1.595271    1.632418    1.746533
    5.800000    1.576923    1.610994    1.829970
    5.900000    1.504497    1.557881    1.982171
    6.000000    1.514758    1.575288    2.017294
    6.100000    1.548768    1.541842    2.185548
    6.200000    1.468910    1.460068    2.349571
    6.300000    1.449026    1.410252    2.565086
    6.400000    1.565283    1.421705    2.493683
    6.500000    1.636972    1.366997    2.121004
    6.600000    1.633276    1.226454    1.940695
    6.700000    1.569037    1.055186    1.953476
    6.800000    1.612324    1.081352    1.826477
    6.900000    1.669454    1.185917    1.612916
    7.000000    1.573836    1.189479    1.436339
    7.100000    1.406986    1.175313    1.352111
    7.200000    1.276136    1.182647    1.324446
    7.300000    1.256032    1.242904    1.260461
    7.400000    1.202862    1.460040    1.272903
    7.500000    1.142787    1.751673    1.141728
    7.600000    1.218190    2.052969    1.005268
    7.700000    1.176505    2.199054    0.921636
    7.800000    1.031467    1.981885    0.844577
    7.900000    0.927693    1.550465    0.788522
    8.000000    0.797675    1.206489    0.776663
    8.100000    0.687473    0.955343    0.768074
    8.200000    0.693978    0.915903    0.843728
    8.300000    0.777877    0.905246    0.724125
    8.400000    1.088907    1.065029    0.508703
    8.500000    1.735154    1.440254    0.449185
    8.600000    2.343774    1.665948    0.495551
    8.700000    1.986654    1.647225    0.553718
    8.800000    1.510768    1.540042    0.628651
    8.900000    1.051030    1.235430    0.844550
    9.000000    0.858159    0.961086    1.098442
    9.100000    0.726829    0.707058    1.132386
    9.200000    0.619633    0.547989    1.079264
    9.300000    0.663016    0.474343    1.327062
    9.400000    0.651909    0.403057    1.321220
    9.500000    0.639433    0.377733    0.872323
    9.600000    0.709354    0.405964    0.589500
    9.700000    0.848159    0.459369    0.507146
    9.800000    0.891001    0.494314    0.520367
    9.900000    0.748790    0.503802    0.591865
   10.000000    0.648857    0.553061    0.626314
   10.100000    0.564786    0.599696    0.630381
   10.200000    0.485585    0.585730    0.544378
   10.300000    0.471101    0.541808    0.484457
   10.400000    0.435221    0.529213    0.468504
   10.500000    0.418904    0.486089    0.431635
   10.600000    0.480956    0.457372    0.476779
   10.700000    0.534458    0.484096    0.518564
   10.800000    0.555429    0.492719    0.505846
   10.900000    0.588768    0.445645    0.479801
   11.000000    0.522903    0.455733    0.444069
   11.100000    0.412035    0.489864    0.430979
   11.200000    0.440947    0.502431    0.428848
   11.300000    0.489315    0.472635    0.442787
   11.400000    0.488747    0.438725    0.446752
   11.500000    0.494456    0.467764    0.467903
   11.600000    0.543222    0.493197    0.506620
   11.700000    0.545767    0.489372    0.497496
   11.800000    0.547340    0.490864    0.515879
   11.900000    0.545448    0.519718    0.556124
   12.000000    0.534555    0.559938    0.549016
   12.100000    0.531168    0.564797    0.551164
   12.200000    0.551601    0.536244    0.571462
   12.300000    0.555625    0.525410    0.565970
   12.400000    0.549105    0.554344    0.578312
   12.500000    0.566012    0.583136    0.601421
   12.600000    0.613741    0.573278    0.605211
   13.000000    0.559277    0.639161    0.628344
   13.500000    0.685567    0.608133    0.683471
   14.000000    0.664133    0.648847    0.662436
   14.500000    0.793192    0.771361    0.775212
   15.000000    0.814989    0.918783    0.909714
   15.500000    0.965220    0.927148    0.896705
   16.000000    0.974670    0.939273    0.862860
   16.500000    0.899477    0.833586    0.819837
   17.000000    0.897145    0.774010    0.812593
   17.500000    0.888702    0.858326    0.825017
   18.000000    0.937122    0.952020    0.974903
   18.500000    0.984901    0.984836    1.012170
   19.000000    1.085082    1.099466    1.049156
   19.500000    1.156313    1.183709    1.150680
   20.000000    1.217929    1.186745    1.168873
   20.500000    1.271051    1.245294    1.173815
   21.000000    1.277928    1.220933    1.191967
   21.500000    1.242090    1.176142    1.231321
   22.000000    1.152715    1.092297    1.167926
   22.500000    1.079571    0.989384    1.088614
   23.000000    0.960378    0.966272    1.018017
   23.500000    0.911096    0.965101    0.968838
   24.000000    0.896826    0.964851    0.942716
```

Every transition under 30 eV was moved up by the 0.979 eV that brings the gap to HSE06's, with its dipole kept, and ε₁ was found again. That takes the mean static permittivity from 2.86 to 2.63, with principal values from 2.53 to 2.70.

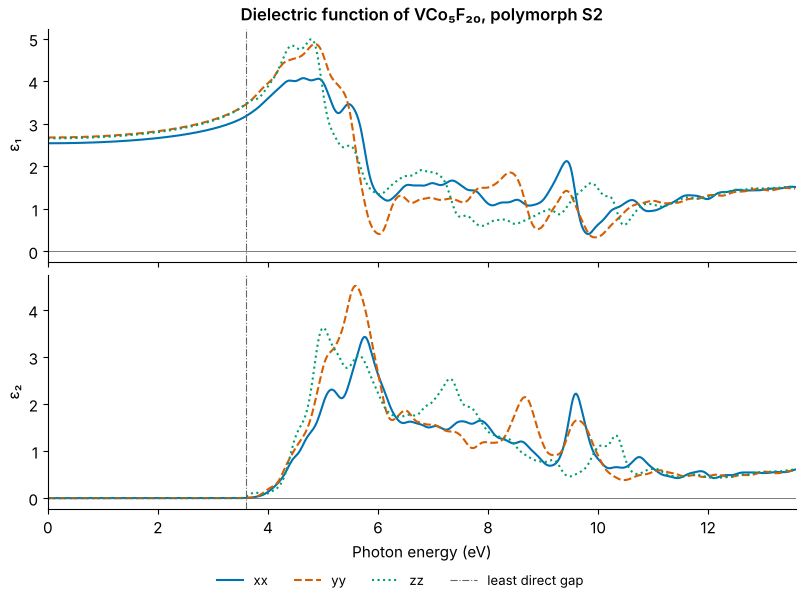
The real (top) and imaginary (bottom) diagonal parts of the dielectric tensor from independent transitions in r²SCAN+rVV10+U, moved up by 0.98 eV to HSE06's gap, smoothed by 0.05 eV.

The table gives the tensor that results, in the axes above, each value as a mean over 0.02 eV. The complex index is n + ik = √ε, the absorption coefficient is α = 4πk/λ, and the reflectance face on is |(√ε − 1)/(√ε + 1)|². In the table n, k and α are those of the mean of the tensor's diagonal, and R is the mean over its three principal polarisations.

| Energy (eV) | ε₁ xx | ε₁ yy | ε₁ zz | ε₁ xy | ε₁ xz | ε₁ yz | ε₂ xx | ε₂ yy | ε₂ zz | ε₂ xy | ε₂ xz | ε₂ yz | n | k | α (1/µm) | R (%) |
| --- | --- | --- | --- | --- | --- | --- | --- | --- | --- | --- | --- | --- | --- | --- | --- | --- |
| 0.0 | 2.54 | 2.68 | 2.66 | -0.01 | -0.04 | 0.02 | 0.00 | 0.00 | 0.00 | 0.00 | 0.00 | 0.00 | 1.621 | 0.000 | 0.00 | 5.6 |
| 0.5 | 2.55 | 2.69 | 2.67 | -0.01 | -0.04 | 0.02 | 0.00 | 0.00 | 0.00 | 0.00 | 0.00 | 0.00 | 1.624 | 0.000 | 0.00 | 5.6 |
| 1.0 | 2.57 | 2.71 | 2.69 | -0.01 | -0.04 | 0.02 | 0.00 | 0.00 | 0.00 | 0.00 | 0.00 | 0.00 | 1.631 | 0.000 | 0.00 | 5.7 |
| 1.5 | 2.61 | 2.76 | 2.74 | -0.01 | -0.05 | 0.03 | 0.00 | 0.00 | 0.00 | 0.00 | 0.00 | 0.00 | 1.644 | 0.000 | 0.00 | 5.9 |
| 2.0 | 2.67 | 2.83 | 2.81 | -0.02 | -0.05 | 0.03 | 0.00 | 0.00 | 0.00 | 0.00 | 0.00 | 0.00 | 1.664 | 0.000 | 0.00 | 6.2 |
| 2.5 | 2.75 | 2.93 | 2.91 | -0.02 | -0.06 | 0.03 | 0.00 | 0.00 | 0.00 | 0.00 | 0.00 | 0.00 | 1.693 | 0.000 | 0.00 | 6.6 |
| 2.6 | 2.78 | 2.96 | 2.94 | -0.02 | -0.06 | 0.03 | 0.00 | 0.00 | 0.00 | 0.00 | 0.00 | 0.00 | 1.700 | 0.000 | 0.00 | 6.7 |
| 2.7 | 2.80 | 2.99 | 2.97 | -0.02 | -0.06 | 0.03 | 0.00 | 0.00 | 0.00 | 0.00 | 0.00 | 0.00 | 1.708 | 0.000 | 0.00 | 6.8 |
| 2.8 | 2.83 | 3.02 | 3.00 | -0.02 | -0.06 | 0.03 | 0.00 | 0.00 | 0.00 | 0.00 | 0.00 | 0.00 | 1.717 | 0.000 | 0.00 | 7.0 |
| 2.9 | 2.85 | 3.06 | 3.04 | -0.02 | -0.07 | 0.03 | 0.00 | 0.00 | 0.00 | 0.00 | 0.00 | 0.00 | 1.727 | 0.000 | 0.00 | 7.1 |
| 3.0 | 2.89 | 3.10 | 3.07 | -0.02 | -0.07 | 0.04 | 0.00 | 0.00 | 0.00 | 0.00 | 0.00 | 0.00 | 1.737 | 0.000 | 0.00 | 7.3 |
| 3.1 | 2.92 | 3.14 | 3.12 | -0.02 | -0.07 | 0.04 | 0.00 | 0.00 | 0.00 | 0.00 | 0.00 | 0.00 | 1.749 | 0.000 | 0.00 | 7.4 |
| 3.2 | 2.96 | 3.19 | 3.17 | -0.02 | -0.08 | 0.04 | 0.00 | 0.00 | 0.00 | 0.00 | 0.00 | 0.00 | 1.762 | 0.000 | 0.00 | 7.6 |
| 3.3 | 3.00 | 3.24 | 3.22 | -0.03 | -0.08 | 0.04 | 0.00 | 0.00 | 0.00 | 0.00 | 0.00 | 0.00 | 1.776 | 0.000 | 0.00 | 7.8 |
| 3.4 | 3.05 | 3.30 | 3.29 | -0.03 | -0.08 | 0.04 | 0.00 | 0.00 | 0.00 | 0.00 | 0.00 | 0.00 | 1.793 | 0.000 | 0.00 | 8.1 |
| 3.5 | 3.11 | 3.37 | 3.37 | -0.03 | -0.09 | 0.05 | 0.00 | 0.00 | 0.00 | 0.00 | 0.00 | 0.00 | 1.812 | 0.000 | 0.00 | 8.3 |
| 3.6 | 3.18 | 3.46 | 3.48 | -0.03 | -0.09 | 0.05 | 0.00 | 0.00 | 0.02 | 0.00 | 0.00 | 0.00 | 1.836 | 0.002 | 0.08 | 8.7 |
| 3.7 | 3.26 | 3.56 | 3.57 | -0.03 | -0.10 | 0.05 | 0.01 | 0.01 | 0.11 | 0.00 | 0.00 | 0.00 | 1.862 | 0.011 | 0.42 | 9.1 |
| 3.8 | 3.36 | 3.69 | 3.57 | -0.04 | -0.11 | 0.05 | 0.03 | 0.03 | 0.13 | 0.00 | 0.00 | 0.00 | 1.882 | 0.017 | 0.64 | 9.4 |
| 3.9 | 3.47 | 3.84 | 3.69 | -0.04 | -0.13 | 0.07 | 0.06 | 0.10 | 0.07 | 0.01 | 0.00 | -0.01 | 1.915 | 0.019 | 0.77 | 9.9 |
| 4.0 | 3.60 | 3.96 | 3.88 | -0.05 | -0.14 | 0.08 | 0.13 | 0.19 | 0.10 | 0.01 | 0.00 | 0.00 | 1.953 | 0.036 | 1.45 | 10.4 |
| 4.1 | 3.72 | 4.07 | 4.06 | -0.08 | -0.17 | 0.08 | 0.22 | 0.25 | 0.16 | 0.01 | -0.01 | 0.02 | 1.988 | 0.053 | 2.22 | 11.0 |
| 4.2 | 3.84 | 4.30 | 4.30 | -0.09 | -0.20 | 0.08 | 0.34 | 0.35 | 0.23 | -0.01 | -0.05 | 0.03 | 2.037 | 0.076 | 3.21 | 11.7 |
| 4.3 | 3.97 | 4.46 | 4.62 | -0.11 | -0.20 | 0.08 | 0.49 | 0.63 | 0.44 | -0.01 | -0.10 | 0.02 | 2.089 | 0.124 | 5.42 | 12.5 |
| 4.4 | 4.04 | 4.50 | 4.87 | -0.15 | -0.18 | 0.09 | 0.74 | 0.85 | 0.87 | -0.07 | -0.15 | 0.04 | 2.123 | 0.193 | 8.62 | 13.2 |
| 4.5 | 3.99 | 4.54 | 4.81 | -0.11 | -0.12 | 0.08 | 0.89 | 1.07 | 1.33 | -0.14 | -0.17 | 0.03 | 2.124 | 0.258 | 11.78 | 13.5 |
| 4.6 | 4.08 | 4.58 | 4.73 | -0.06 | -0.12 | 0.11 | 1.02 | 1.24 | 1.54 | -0.17 | -0.11 | 0.04 | 2.134 | 0.297 | 13.84 | 13.8 |
| 4.7 | 4.06 | 4.70 | 4.87 | 0.02 | -0.19 | 0.10 | 1.29 | 1.42 | 1.78 | -0.15 | -0.15 | 0.05 | 2.160 | 0.347 | 16.52 | 14.5 |
| 4.8 | 4.01 | 4.87 | 5.06 | 0.04 | -0.16 | 0.15 | 1.42 | 1.76 | 2.38 | -0.09 | -0.24 | 0.05 | 2.197 | 0.423 | 20.56 | 15.4 |
| 4.9 | 4.07 | 4.89 | 4.70 | -0.01 | -0.08 | 0.18 | 1.62 | 2.27 | 3.30 | -0.06 | -0.28 | 0.13 | 2.202 | 0.544 | 27.04 | 16.5 |
| 5.0 | 4.02 | 4.67 | 3.73 | -0.04 | -0.03 | 0.13 | 2.01 | 2.80 | 3.71 | -0.10 | -0.24 | 0.22 | 2.141 | 0.664 | 33.65 | 17.1 |
| 5.1 | 3.69 | 4.22 | 3.01 | -0.03 | -0.05 | 0.05 | 2.29 | 3.09 | 3.44 | -0.14 | -0.30 | 0.21 | 2.040 | 0.721 | 37.26 | 16.6 |
| 5.2 | 3.34 | 4.01 | 2.75 | 0.04 | 0.14 | 0.03 | 2.32 | 3.16 | 3.17 | -0.22 | -0.34 | 0.24 | 1.975 | 0.731 | 38.52 | 16.0 |
| 5.3 | 3.21 | 3.88 | 2.49 | 0.18 | 0.22 | -0.06 | 2.12 | 3.41 | 3.02 | -0.14 | -0.15 | 0.26 | 1.933 | 0.736 | 39.56 | 15.6 |
| 5.4 | 3.43 | 3.73 | 2.44 | 0.10 | 0.14 | -0.16 | 2.15 | 3.77 | 2.75 | -0.03 | -0.06 | 0.19 | 1.938 | 0.745 | 40.79 | 15.7 |
| 5.5 | 3.48 | 3.25 | 2.52 | 0.08 | 0.13 | -0.14 | 2.54 | 4.36 | 2.80 | -0.14 | -0.03 | 0.06 | 1.944 | 0.832 | 46.37 | 17.0 |
| 5.6 | 3.29 | 2.33 | 2.33 | 0.25 | 0.05 | -0.08 | 2.93 | 4.58 | 3.03 | -0.11 | 0.06 | 0.06 | 1.877 | 0.935 | 53.09 | 18.2 |
| 5.7 | 2.87 | 1.52 | 1.90 | 0.26 | -0.04 | -0.07 | 3.38 | 4.33 | 3.04 | 0.11 | -0.02 | 0.06 | 1.767 | 1.013 | 58.54 | 18.9 |
| 5.8 | 2.04 | 0.88 | 1.56 | 0.09 | 0.00 | -0.06 | 3.45 | 3.88 | 2.80 | 0.19 | -0.02 | 0.04 | 1.610 | 1.048 | 61.64 | 18.8 |
| 5.9 | 1.52 | 0.52 | 1.41 | -0.03 | -0.07 | -0.01 | 3.01 | 3.24 | 2.49 | 0.13 | 0.01 | 0.05 | 1.464 | 0.995 | 59.50 | 17.3 |
| 6.0 | 1.33 | 0.40 | 1.34 | -0.05 | -0.13 | -0.05 | 2.62 | 2.68 | 2.25 | 0.05 | -0.06 | 0.11 | 1.367 | 0.920 | 55.96 | 15.6 |
| 6.1 | 1.23 | 0.45 | 1.37 | -0.05 | -0.10 | -0.10 | 2.34 | 2.06 | 1.96 | 0.01 | -0.11 | 0.08 | 1.298 | 0.816 | 50.46 | 13.2 |
| 6.2 | 1.18 | 0.86 | 1.51 | -0.04 | -0.14 | -0.09 | 2.00 | 1.66 | 1.81 | -0.05 | -0.10 | 0.02 | 1.295 | 0.704 | 44.23 | 10.3 |
| 6.3 | 1.29 | 1.21 | 1.62 | 0.04 | -0.16 | -0.04 | 1.76 | 1.67 | 1.74 | -0.08 | -0.21 | 0.04 | 1.337 | 0.644 | 41.12 | 9.0 |
| 6.4 | 1.42 | 1.34 | 1.71 | 0.09 | -0.10 | -0.09 | 1.60 | 1.79 | 1.72 | 0.00 | -0.29 | 0.06 | 1.370 | 0.623 | 40.39 | 8.8 |
| 6.5 | 1.57 | 1.25 | 1.78 | 0.02 | 0.00 | -0.08 | 1.60 | 1.90 | 1.76 | 0.04 | -0.33 | 0.00 | 1.390 | 0.630 | 41.52 | 9.1 |
| 6.6 | 1.56 | 1.12 | 1.77 | -0.01 | 0.09 | -0.04 | 1.64 | 1.77 | 1.78 | 0.01 | -0.31 | 0.03 | 1.371 | 0.631 | 42.19 | 9.1 |
| 6.7 | 1.55 | 1.19 | 1.84 | -0.03 | 0.14 | -0.07 | 1.59 | 1.61 | 1.74 | -0.03 | -0.23 | 0.03 | 1.374 | 0.599 | 40.69 | 8.5 |
| 6.8 | 1.55 | 1.23 | 1.94 | 0.04 | 0.13 | -0.07 | 1.57 | 1.60 | 1.88 | -0.08 | -0.19 | 0.02 | 1.393 | 0.605 | 41.68 | 8.6 |
| 6.9 | 1.57 | 1.26 | 1.85 | 0.09 | 0.14 | -0.10 | 1.49 | 1.55 | 1.98 | -0.02 | -0.19 | 0.02 | 1.387 | 0.604 | 42.23 | 8.6 |
| 7.0 | 1.62 | 1.26 | 1.88 | 0.07 | 0.15 | -0.09 | 1.53 | 1.58 | 2.05 | 0.00 | -0.15 | -0.05 | 1.402 | 0.613 | 43.49 | 8.8 |
| 7.1 | 1.56 | 1.21 | 1.81 | 0.07 | 0.15 | -0.03 | 1.53 | 1.52 | 2.21 | 0.01 | -0.14 | -0.03 | 1.387 | 0.633 | 45.52 | 9.1 |
| 7.2 | 1.57 | 1.22 | 1.70 | 0.07 | 0.13 | -0.04 | 1.45 | 1.44 | 2.39 | 0.04 | -0.11 | -0.02 | 1.380 | 0.638 | 46.57 | 9.1 |
| 7.3 | 1.67 | 1.25 | 1.37 | 0.05 | 0.10 | -0.02 | 1.46 | 1.41 | 2.59 | 0.03 | -0.16 | -0.02 | 1.368 | 0.666 | 49.25 | 9.6 |
| 7.4 | 1.66 | 1.22 | 0.91 | 0.06 | 0.18 | -0.04 | 1.59 | 1.42 | 2.43 | 0.05 | -0.17 | -0.01 | 1.319 | 0.687 | 51.55 | 10.2 |
| 7.5 | 1.56 | 1.16 | 0.79 | 0.04 | 0.18 | 0.01 | 1.64 | 1.35 | 2.06 | 0.06 | -0.10 | -0.06 | 1.269 | 0.663 | 50.38 | 9.6 |
| 7.6 | 1.46 | 1.15 | 0.87 | 0.02 | 0.17 | 0.08 | 1.63 | 1.19 | 1.95 | 0.05 | -0.13 | 0.04 | 1.250 | 0.635 | 48.90 | 8.8 |
| 7.7 | 1.43 | 1.31 | 0.77 | 0.04 | 0.21 | -0.03 | 1.56 | 1.04 | 1.94 | 0.06 | -0.12 | 0.11 | 1.242 | 0.609 | 47.53 | 8.5 |
| 7.8 | 1.43 | 1.49 | 0.62 | 0.01 | 0.24 | -0.10 | 1.64 | 1.10 | 1.78 | 0.09 | -0.09 | 0.02 | 1.243 | 0.606 | 47.93 | 8.8 |
| 7.9 | 1.26 | 1.50 | 0.59 | -0.03 | 0.26 | -0.04 | 1.65 | 1.20 | 1.58 | 0.08 | -0.03 | -0.03 | 1.218 | 0.606 | 48.49 | 8.7 |
| 8.0 | 1.11 | 1.50 | 0.65 | -0.06 | 0.24 | 0.00 | 1.54 | 1.19 | 1.40 | 0.05 | 0.01 | 0.00 | 1.191 | 0.578 | 46.88 | 8.0 |
| 8.1 | 1.07 | 1.56 | 0.74 | -0.05 | 0.22 | -0.03 | 1.37 | 1.17 | 1.34 | 0.02 | 0.02 | 0.03 | 1.191 | 0.544 | 44.65 | 7.2 |
| 8.2 | 1.14 | 1.65 | 0.73 | -0.04 | 0.24 | -0.05 | 1.27 | 1.19 | 1.31 | 0.01 | 0.02 | 0.00 | 1.203 | 0.522 | 43.35 | 7.0 |
| 8.3 | 1.16 | 1.80 | 0.76 | -0.04 | 0.25 | 0.01 | 1.25 | 1.28 | 1.27 | 0.00 | 0.08 | 0.01 | 1.227 | 0.516 | 43.44 | 7.0 |
| 8.4 | 1.15 | 1.87 | 0.70 | -0.02 | 0.24 | -0.04 | 1.18 | 1.52 | 1.27 | -0.02 | 0.14 | 0.10 | 1.236 | 0.535 | 45.55 | 7.3 |
| 8.5 | 1.23 | 1.80 | 0.63 | 0.00 | 0.19 | -0.15 | 1.15 | 1.82 | 1.10 | 0.01 | 0.21 | 0.05 | 1.234 | 0.551 | 47.48 | 7.5 |
| 8.6 | 1.19 | 1.53 | 0.69 | -0.04 | 0.08 | -0.14 | 1.23 | 2.10 | 0.98 | 0.01 | 0.26 | -0.05 | 1.218 | 0.590 | 51.40 | 7.7 |
| 8.7 | 1.08 | 1.06 | 0.75 | -0.02 | -0.07 | -0.10 | 1.14 | 2.18 | 0.90 | -0.02 | 0.21 | -0.10 | 1.154 | 0.610 | 53.80 | 7.8 |
| 8.8 | 1.08 | 0.61 | 0.80 | 0.00 | -0.11 | -0.02 | 1.01 | 1.90 | 0.83 | -0.01 | 0.04 | -0.13 | 1.079 | 0.577 | 51.48 | 7.5 |
| 8.9 | 1.12 | 0.50 | 0.88 | -0.02 | 0.02 | 0.05 | 0.91 | 1.47 | 0.79 | 0.01 | -0.06 | -0.07 | 1.044 | 0.505 | 45.56 | 6.3 |
| 9.0 | 1.19 | 0.59 | 0.94 | -0.04 | 0.11 | 0.02 | 0.77 | 1.14 | 0.77 | -0.01 | 0.02 | 0.00 | 1.043 | 0.427 | 38.95 | 4.8 |
| 9.1 | 1.39 | 0.82 | 1.00 | -0.03 | 0.08 | -0.02 | 0.68 | 0.93 | 0.77 | -0.05 | 0.08 | 0.00 | 1.096 | 0.362 | 33.35 | 3.5 |
| 9.2 | 1.61 | 1.04 | 0.95 | 0.01 | 0.05 | -0.04 | 0.70 | 0.92 | 0.84 | -0.06 | 0.08 | -0.04 | 1.152 | 0.356 | 33.22 | 3.6 |
| 9.3 | 1.88 | 1.22 | 0.84 | 0.04 | 0.05 | 0.01 | 0.82 | 0.92 | 0.67 | -0.05 | 0.10 | -0.07 | 1.195 | 0.336 | 31.72 | 3.6 |
| 9.4 | 2.14 | 1.46 | 0.98 | 0.05 | 0.00 | 0.06 | 1.19 | 1.15 | 0.49 | -0.01 | 0.13 | -0.02 | 1.290 | 0.365 | 34.78 | 4.3 |
| 9.5 | 2.08 | 1.37 | 1.18 | 0.04 | -0.07 | 0.04 | 1.90 | 1.51 | 0.45 | -0.02 | 0.11 | 0.02 | 1.333 | 0.482 | 46.44 | 6.2 |
| 9.6 | 1.23 | 1.05 | 1.33 | 0.07 | -0.13 | 0.01 | 2.35 | 1.68 | 0.51 | 0.03 | 0.04 | 0.04 | 1.251 | 0.605 | 58.85 | 8.2 |
| 9.7 | 0.56 | 0.75 | 1.43 | 0.02 | -0.10 | -0.01 | 1.88 | 1.63 | 0.57 | 0.06 | -0.08 | 0.03 | 1.130 | 0.602 | 59.20 | 8.8 |
| 9.8 | 0.38 | 0.46 | 1.57 | 0.00 | -0.01 | -0.02 | 1.41 | 1.49 | 0.66 | 0.07 | -0.10 | 0.01 | 1.056 | 0.561 | 55.72 | 9.0 |
| 9.9 | 0.48 | 0.32 | 1.63 | -0.06 | 0.02 | -0.01 | 0.99 | 1.16 | 0.91 | 0.06 | -0.12 | 0.02 | 1.028 | 0.496 | 49.73 | 7.9 |
| 10.0 | 0.64 | 0.33 | 1.48 | -0.08 | 0.13 | -0.03 | 0.83 | 0.91 | 1.11 | -0.01 | -0.12 | 0.04 | 1.018 | 0.467 | 47.33 | 6.8 |
| 10.1 | 0.74 | 0.42 | 1.29 | -0.02 | 0.21 | -0.07 | 0.70 | 0.67 | 1.12 | -0.06 | -0.03 | 0.01 | 0.995 | 0.416 | 42.56 | 5.3 |
| 10.2 | 0.92 | 0.57 | 1.32 | 0.01 | 0.19 | -0.07 | 0.62 | 0.53 | 1.11 | -0.03 | 0.10 | -0.02 | 1.035 | 0.363 | 37.52 | 3.8 |
| 10.3 | 1.02 | 0.69 | 1.15 | 0.01 | 0.07 | -0.05 | 0.67 | 0.46 | 1.38 | -0.02 | 0.20 | -0.06 | 1.054 | 0.396 | 41.36 | 4.0 |
| 10.4 | 1.05 | 0.82 | 0.67 | 0.02 | -0.08 | 0.01 | 0.65 | 0.39 | 1.24 | 0.00 | 0.10 | -0.06 | 0.995 | 0.380 | 40.09 | 4.0 |
| 10.5 | 1.15 | 0.96 | 0.60 | 0.00 | -0.02 | 0.01 | 0.65 | 0.38 | 0.78 | 0.01 | -0.01 | -0.03 | 0.998 | 0.303 | 32.21 | 2.8 |
| 10.6 | 1.22 | 1.06 | 0.79 | 0.00 | 0.04 | 0.01 | 0.73 | 0.42 | 0.56 | 0.00 | 0.01 | -0.02 | 1.049 | 0.272 | 29.26 | 2.0 |
| 10.7 | 1.18 | 1.12 | 0.97 | 0.00 | 0.02 | 0.02 | 0.87 | 0.47 | 0.50 | 0.01 | 0.06 | -0.02 | 1.081 | 0.285 | 30.94 | 2.1 |
| 10.8 | 1.00 | 1.13 | 1.10 | -0.01 | -0.03 | 0.02 | 0.87 | 0.50 | 0.54 | -0.01 | 0.03 | 0.00 | 1.078 | 0.294 | 32.22 | 2.2 |
| 10.9 | 0.94 | 1.17 | 1.12 | 0.00 | 0.00 | 0.01 | 0.73 | 0.51 | 0.61 | -0.02 | -0.01 | 0.00 | 1.076 | 0.285 | 31.51 | 2.1 |
| 11.0 | 0.96 | 1.20 | 1.11 | 0.02 | 0.04 | 0.00 | 0.63 | 0.56 | 0.63 | -0.01 | 0.00 | 0.01 | 1.080 | 0.281 | 31.36 | 2.0 |
| 11.1 | 0.99 | 1.17 | 1.06 | 0.02 | 0.03 | 0.00 | 0.54 | 0.60 | 0.61 | 0.01 | 0.03 | 0.00 | 1.070 | 0.273 | 30.77 | 1.9 |
| 11.2 | 1.07 | 1.13 | 1.06 | 0.00 | 0.00 | 0.00 | 0.48 | 0.58 | 0.53 | 0.02 | 0.03 | 0.00 | 1.070 | 0.247 | 28.04 | 1.5 |
| 11.3 | 1.12 | 1.14 | 1.11 | -0.01 | -0.01 | 0.00 | 0.46 | 0.54 | 0.48 | -0.01 | 0.02 | 0.00 | 1.084 | 0.228 | 26.13 | 1.3 |
| 11.4 | 1.18 | 1.14 | 1.15 | 0.02 | 0.00 | -0.01 | 0.43 | 0.53 | 0.46 | 0.00 | -0.02 | 0.01 | 1.098 | 0.215 | 24.80 | 1.3 |
| 11.5 | 1.27 | 1.15 | 1.23 | 0.00 | 0.03 | -0.02 | 0.43 | 0.47 | 0.43 | 0.01 | -0.02 | -0.01 | 1.121 | 0.198 | 23.07 | 1.2 |
| 11.6 | 1.33 | 1.22 | 1.28 | 0.00 | 0.06 | 0.00 | 0.50 | 0.46 | 0.50 | -0.01 | 0.00 | -0.01 | 1.150 | 0.211 | 24.76 | 1.4 |
| 11.7 | 1.32 | 1.25 | 1.25 | 0.02 | 0.04 | 0.00 | 0.54 | 0.49 | 0.51 | 0.00 | 0.04 | 0.00 | 1.150 | 0.223 | 26.48 | 1.6 |
| 11.8 | 1.31 | 1.23 | 1.25 | 0.00 | 0.01 | 0.00 | 0.56 | 0.49 | 0.50 | 0.01 | 0.03 | 0.00 | 1.147 | 0.225 | 26.94 | 1.6 |
| 11.9 | 1.26 | 1.27 | 1.25 | 0.00 | 0.00 | 0.00 | 0.58 | 0.44 | 0.47 | -0.01 | 0.02 | 0.00 | 1.143 | 0.218 | 26.24 | 1.5 |
| 12.0 | 1.21 | 1.32 | 1.29 | 0.01 | -0.02 | 0.00 | 0.50 | 0.46 | 0.44 | 0.00 | 0.01 | 0.00 | 1.147 | 0.204 | 24.76 | 1.4 |
| 12.1 | 1.31 | 1.33 | 1.32 | 0.00 | -0.02 | -0.01 | 0.41 | 0.50 | 0.43 | 0.01 | -0.03 | 0.00 | 1.164 | 0.191 | 23.44 | 1.4 |
| 12.2 | 1.39 | 1.31 | 1.36 | 0.00 | 0.02 | 0.00 | 0.46 | 0.50 | 0.43 | 0.00 | -0.05 | -0.01 | 1.181 | 0.196 | 24.20 | 1.5 |
| 12.3 | 1.40 | 1.31 | 1.39 | 0.01 | 0.05 | 0.00 | 0.49 | 0.46 | 0.45 | 0.01 | -0.03 | 0.01 | 1.186 | 0.197 | 24.60 | 1.5 |
| 12.4 | 1.41 | 1.37 | 1.42 | -0.01 | 0.05 | -0.02 | 0.48 | 0.44 | 0.45 | 0.02 | -0.01 | 0.01 | 1.198 | 0.191 | 23.99 | 1.6 |
| 12.5 | 1.45 | 1.41 | 1.46 | -0.03 | 0.05 | -0.01 | 0.50 | 0.48 | 0.48 | 0.00 | -0.01 | 0.00 | 1.217 | 0.200 | 25.31 | 1.8 |
| 12.6 | 1.44 | 1.41 | 1.45 | -0.01 | 0.07 | -0.01 | 0.55 | 0.49 | 0.51 | -0.03 | 0.00 | -0.01 | 1.216 | 0.213 | 27.21 | 1.9 |
| 12.7 | 1.43 | 1.42 | 1.46 | 0.01 | 0.07 | 0.00 | 0.54 | 0.49 | 0.49 | -0.02 | 0.02 | -0.01 | 1.217 | 0.209 | 26.93 | 1.8 |
| 12.8 | 1.44 | 1.45 | 1.50 | 0.02 | 0.05 | 0.00 | 0.55 | 0.49 | 0.53 | 0.00 | 0.05 | 0.01 | 1.227 | 0.213 | 27.59 | 1.9 |
| 12.9 | 1.43 | 1.48 | 1.48 | 0.01 | 0.02 | -0.03 | 0.54 | 0.53 | 0.55 | 0.02 | 0.03 | 0.01 | 1.229 | 0.220 | 28.76 | 2.0 |
| 13.0 | 1.45 | 1.46 | 1.48 | -0.02 | 0.04 | -0.02 | 0.53 | 0.57 | 0.55 | 0.01 | 0.01 | -0.03 | 1.230 | 0.223 | 29.45 | 2.0 |
| 13.1 | 1.47 | 1.43 | 1.50 | -0.01 | 0.06 | 0.01 | 0.53 | 0.56 | 0.56 | -0.02 | 0.03 | -0.02 | 1.231 | 0.223 | 29.60 | 2.1 |
| 13.2 | 1.48 | 1.44 | 1.49 | 0.02 | 0.04 | 0.02 | 0.56 | 0.53 | 0.57 | -0.01 | 0.06 | 0.00 | 1.234 | 0.224 | 30.01 | 2.1 |
| 13.3 | 1.48 | 1.48 | 1.50 | 0.01 | 0.02 | 0.01 | 0.55 | 0.53 | 0.57 | 0.00 | 0.05 | 0.01 | 1.239 | 0.222 | 29.95 | 2.1 |
| 13.4 | 1.50 | 1.50 | 1.52 | 0.01 | 0.02 | -0.01 | 0.55 | 0.56 | 0.58 | 0.01 | 0.04 | 0.02 | 1.247 | 0.226 | 30.72 | 2.2 |
| 13.5 | 1.53 | 1.49 | 1.51 | 0.00 | 0.02 | -0.02 | 0.58 | 0.58 | 0.60 | 0.01 | 0.07 | 0.00 | 1.251 | 0.235 | 32.14 | 2.3 |
| 14.0 | 1.56 | 1.53 | 1.49 | -0.02 | -0.02 | -0.02 | 0.56 | 0.65 | 0.62 | 0.00 | 0.00 | 0.02 | 1.260 | 0.242 | 34.29 | 2.4 |
| 14.5 | 1.58 | 1.49 | 1.48 | 0.01 | -0.02 | 0.01 | 0.69 | 0.61 | 0.68 | -0.01 | -0.01 | 0.01 | 1.259 | 0.261 | 38.38 | 2.6 |
| 15.0 | 1.59 | 1.60 | 1.49 | 0.00 | 0.02 | -0.02 | 0.67 | 0.66 | 0.66 | 0.00 | 0.00 | 0.01 | 1.276 | 0.258 | 39.27 | 2.7 |
| 15.5 | 1.63 | 1.62 | 1.59 | 0.01 | 0.03 | 0.01 | 0.80 | 0.78 | 0.78 | 0.00 | 0.03 | 0.01 | 1.305 | 0.302 | 47.47 | 3.4 |
| 16.0 | 1.62 | 1.56 | 1.52 | -0.01 | -0.01 | -0.03 | 0.82 | 0.92 | 0.91 | 0.01 | 0.00 | 0.00 | 1.298 | 0.341 | 55.23 | 3.8 |
| 16.5 | 1.54 | 1.41 | 1.43 | -0.01 | 0.02 | -0.01 | 0.97 | 0.92 | 0.90 | 0.00 | 0.06 | 0.00 | 1.261 | 0.368 | 61.53 | 3.9 |
| 17.0 | 1.40 | 1.33 | 1.38 | 0.00 | 0.02 | 0.00 | 0.98 | 0.93 | 0.86 | 0.01 | 0.02 | -0.02 | 1.230 | 0.375 | 64.64 | 3.8 |
| 17.5 | 1.33 | 1.27 | 1.35 | 0.01 | 0.02 | -0.02 | 0.89 | 0.82 | 0.81 | 0.00 | 0.04 | -0.02 | 1.200 | 0.351 | 62.20 | 3.3 |
| 18.0 | 1.39 | 1.39 | 1.39 | -0.01 | 0.01 | 0.00 | 0.90 | 0.77 | 0.81 | 0.01 | 0.05 | 0.00 | 1.225 | 0.338 | 61.64 | 3.3 |
| 18.5 | 1.36 | 1.44 | 1.51 | 0.00 | -0.01 | 0.00 | 0.89 | 0.86 | 0.84 | 0.01 | 0.01 | -0.01 | 1.247 | 0.345 | 64.72 | 3.5 |
| 19.0 | 1.43 | 1.44 | 1.42 | 0.01 | 0.02 | -0.01 | 0.94 | 0.95 | 0.97 | -0.01 | 0.04 | 0.00 | 1.255 | 0.381 | 73.45 | 4.0 |
| 19.5 | 1.40 | 1.43 | 1.40 | 0.00 | 0.00 | 0.02 | 0.99 | 0.99 | 1.01 | 0.00 | 0.03 | -0.02 | 1.252 | 0.398 | 78.63 | 4.2 |
| 20.0 | 1.36 | 1.38 | 1.35 | -0.01 | -0.06 | 0.00 | 1.09 | 1.11 | 1.05 | 0.00 | 0.05 | 0.00 | 1.245 | 0.435 | 88.15 | 4.8 |
| 20.5 | 1.30 | 1.26 | 1.28 | 0.01 | -0.04 | 0.01 | 1.16 | 1.19 | 1.15 | 0.00 | 0.05 | -0.01 | 1.228 | 0.475 | 98.71 | 5.4 |
| 21.0 | 1.23 | 1.16 | 1.18 | 0.00 | -0.07 | 0.01 | 1.22 | 1.19 | 1.16 | 0.02 | 0.01 | 0.01 | 1.198 | 0.498 | 105.92 | 5.7 |
| 21.5 | 1.14 | 1.07 | 1.11 | -0.01 | -0.06 | 0.01 | 1.29 | 1.25 | 1.17 | 0.00 | -0.02 | -0.01 | 1.176 | 0.526 | 114.64 | 6.1 |
| 22.0 | 0.95 | 0.90 | 1.02 | -0.03 | 0.00 | 0.02 | 1.27 | 1.21 | 1.19 | 0.00 | -0.02 | -0.01 | 1.121 | 0.547 | 122.03 | 6.6 |
| 22.5 | 0.81 | 0.83 | 0.89 | -0.01 | 0.02 | 0.02 | 1.24 | 1.17 | 1.23 | -0.01 | -0.03 | -0.01 | 1.077 | 0.563 | 128.36 | 7.0 |
| 23.0 | 0.73 | 0.75 | 0.78 | -0.03 | 0.01 | 0.01 | 1.15 | 1.09 | 1.16 | -0.03 | -0.01 | 0.01 | 1.027 | 0.551 | 128.45 | 6.9 |
| 23.5 | 0.61 | 0.70 | 0.73 | 0.00 | -0.01 | 0.02 | 1.07 | 0.98 | 1.09 | 0.00 | -0.02 | 0.00 | 0.983 | 0.533 | 126.92 | 6.8 |
| 24.0 | 0.64 | 0.75 | 0.70 | -0.01 | 0.02 | 0.00 | 0.96 | 0.97 | 1.02 | 0.00 | 0.00 | 0.00 | 0.975 | 0.504 | 122.52 | 6.1 |
| 24.5 | 0.66 | 0.72 | 0.65 | 0.01 | 0.02 | -0.01 | 0.91 | 0.96 | 0.96 | 0.00 | 0.02 | 0.01 | 0.959 | 0.493 | 122.50 | 6.0 |
| 25.0 | 0.65 | 0.73 | 0.62 | 0.00 | 0.01 | 0.01 | 0.90 | 0.97 | 0.94 | 0.00 | 0.01 | 0.01 | 0.952 | 0.491 | 124.51 | 6.0 |

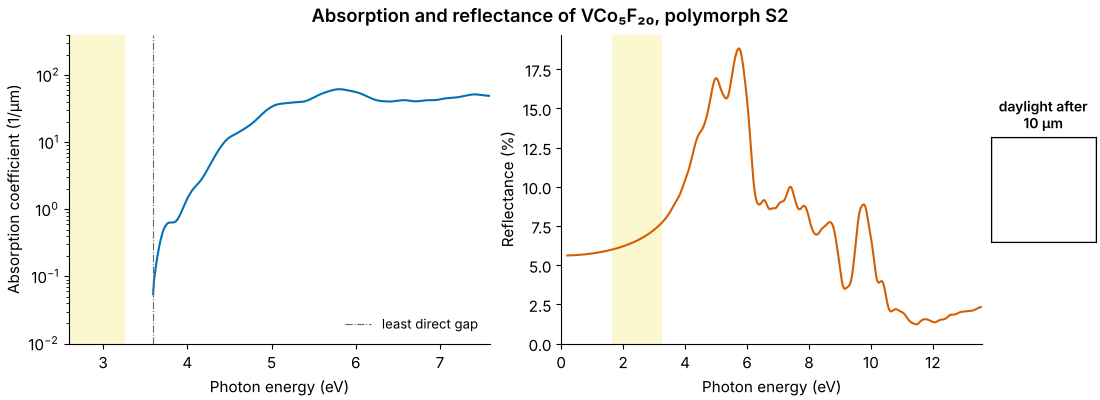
The absorption coefficient of the mean permittivity (left), and the reflectance face on as a mean over polarisations, smoothed by 0.05 eV (middle), moved up by 0.98 eV to HSE06's gap. Yellow marks the visible range. The square is the colour of daylight after 10 µm of the crystal, with no loss to reflection.

Daylight that has passed 10 µm of the crystal has the CIELAB coordinates L* 100, a* 0, b* 0, which is colourless. With no shift it has L* 99, a* -25, b* 69, which is yellow. Daylight and the eye are the CIE's standards, D65 and the observer of 1931. Excitons, which are left out, absorb below the gap, and so could colour it.

These are the most prominent peaks of the mean ε₂ between bands below 14 eV, after smoothing by 0.1 eV. The shares are those of the transitions within 0.25 eV of each, by the shells on which they start and end.

| Energy (eV) | ε₂ | Largest shares |
| --- | --- | --- |
| 5.66 | 3.46 | F p → Co d 39%, F p → V d 33% and F p → F p 16% |
| 9.62 | 1.37 | F p → V d 38%, F p → Co d 17% and F p → F p 17% |

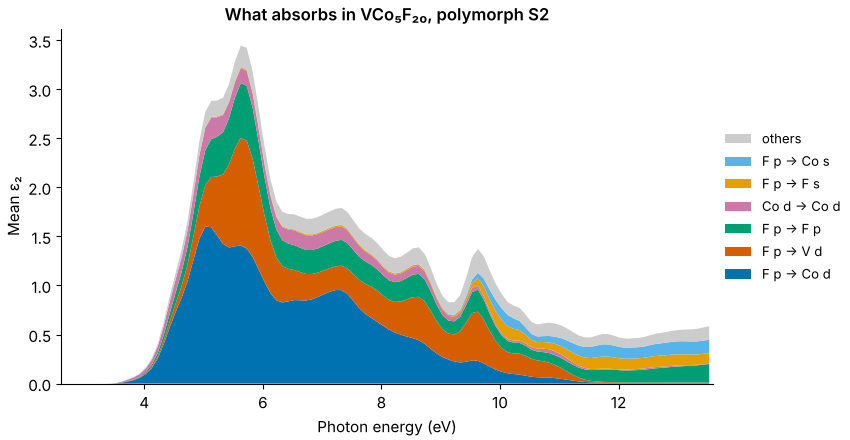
The mean ε₂, moved up by 0.98 eV to HSE06's gap, smoothed by 0.1 eV and split by the shells on which its transitions start and end. The shares are those at the coarser mesh's points, by the states' weights in the atoms' spheres.

#### Energy loss and films

A fast electron loses energy in proportion to −Im(1/ε), which peaks at a plasmon, where ε₁ passes through zero. A peak at which ε₁ stays far from zero comes from transitions between bands, and the main plasmon can lie above the range shown. Local fields, which are left out, move such peaks, and transitions above 30 eV count here only by their static part. The curve is highest near the end of its range, and isn't reliable there, since local fields can damp such a rise strongly and the calculated bands are running out.

A free-standing film of thickness d passes the share |(1 − r²) e^(iδ) / (1 − r² e^(2iδ))|² of the light, with r = (√ε − 1)/(√ε + 1) and δ = 2π √ε d/λ. The table gives it in %, for the mean permittivity.

| Wavelength (nm) | 50 nm | 200 nm | 1000 nm |
| --- | --- | --- | --- |
| 193 | 13.5 | 0.0 | 0.0 |
| 248 | 15.0 | 0.1 | 0.0 |
| 355 | 71.7 | 99.4 | 87.9 |
| 405 | 75.4 | 83.3 | 76.9 |
| 486 | 80.5 | 78.4 | 99.9 |
| 589 | 85.3 | 95.5 | 82.3 |
| 656 | 87.6 | 100.0 | 99.1 |
| 1064 | 94.7 | 81.4 | 98.7 |
| 1550 | 97.4 | 80.6 | 97.6 |
| 2500 | 99.0 | 88.1 | 85.8 |

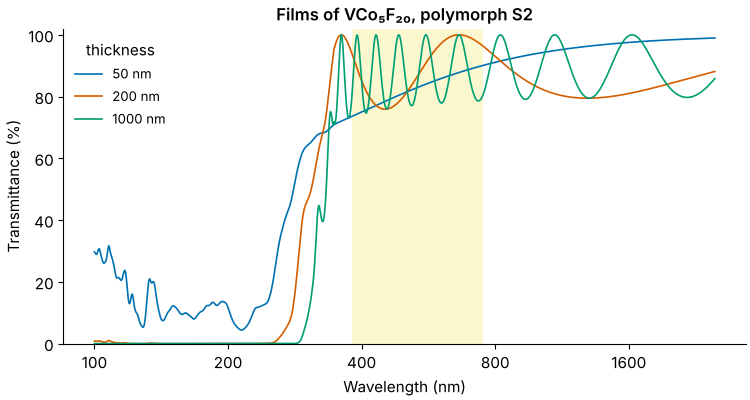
The transmittance of free-standing films of fine grains, with their interference fringes, moved up by 0.98 eV to HSE06's gap. Yellow marks the visible range.

#### Refractive index

Under the gap the principal indices are the roots of the tensor's eigenvalues, and the birefringence is the greatest less the least. The lattice's part, which lowers the index in the infrared, is left out.

| Wavelength (nm) | Least | Middle | Greatest | Mean | Birefringence |
| --- | --- | --- | --- | --- | --- |
| 355 | 1.754 | 1.823 | 1.853 | 1.810 | 0.099 |
| 405 | 1.698 | 1.755 | 1.779 | 1.744 | 0.081 |
| 486 | 1.657 | 1.706 | 1.727 | 1.696 | 0.070 |
| 589 | 1.632 | 1.677 | 1.696 | 1.669 | 0.064 |
| 656 | 1.623 | 1.667 | 1.685 | 1.658 | 0.061 |
| 1064 | 1.602 | 1.642 | 1.659 | 1.634 | 0.056 |
| 1550 | 1.596 | 1.635 | 1.651 | 1.627 | 0.055 |
| 2500 | 1.593 | 1.631 | 1.647 | 1.623 | 0.054 |
| 5000 | 1.591 | 1.629 | 1.645 | 1.622 | 0.054 |

The Abbe number is (n₅₈₉ − 1)/(n₄₈₆ − n₆₅₆) = 0.6686/0.03818 = 18. Infrared phonons and excitons, which are missing, would both lower it.

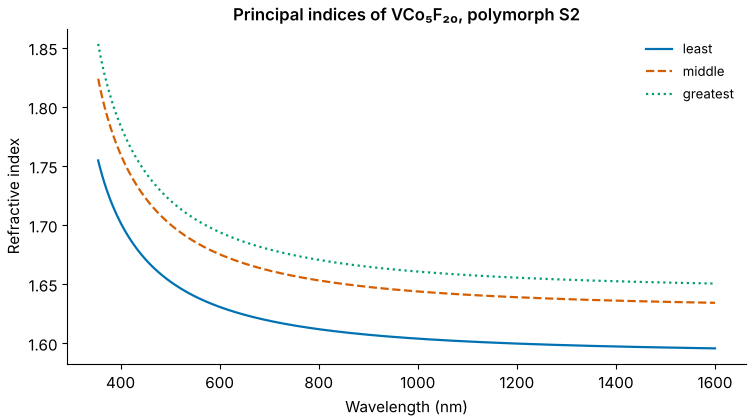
The three principal refractive indices where the crystal doesn't absorb by direct transitions, moved up by 0.98 eV to HSE06's gap. The lattice's part is left out.

Up to 2.70 eV the mean permittivity fits Sellmeier's form n² = 1.7249 + 0.9034 λ²/(λ² − 0.05128), with λ in µm, and misses by 9.2e-05 as a root mean square. From it come the group index, n − λ dn/dλ, and the dispersion of the group velocity, λ³/(2πc²) d²n/dλ². The lattice's part, which turns the dispersion negative in the infrared, is left out.

| Wavelength (nm) | Index | Group index | Dispersion (fs²/mm) |
| --- | --- | --- | --- |
| 486 | 1.697 | 1.885 | 649 |
| 589 | 1.669 | 1.779 | 417 |
| 656 | 1.658 | 1.742 | 339 |
| 1064 | 1.634 | 1.662 | 164 |
| 1550 | 1.627 | 1.640 | 105 |
| 2500 | 1.624 | 1.628 | 62 |

#### As a solar absorber

A film of thickness d with a mirror behind it absorbs the share 1 − exp(−2αd) of each energy in the standard spectrum AM1.5G (ASTM G173, 1000 W/m²), which gives its short-circuit current J. Its dark current is taken as the emission of a perfect absorber with its gap of 3.5898 eV, without spin–orbit coupling, at 300 K: J₀ = 2πq (kT)³ (x² + 2x + 2) exp(−x)/(h³c²) = 2.65e-54 mA/cm², with q the electron's charge and x the gap over kT. So a weak edge lowers the current, and isn't allowed to raise the open-circuit voltage, V = kT ln(J/J₀ + 1)/q. The efficiency is the greatest power on the diode's curve, J × V × the fill factor, over the sunlight's. All the sunlight above the gap would give 0.3 mA/cm² and 0.9%, which is Shockley and Queisser's limit. Defects, reflection and transport are left out.

| Thickness (nm) | J (mA/cm²) | Share of the light above the gap (%) | V (V) | Fill factor | Efficiency (%) |
| --- | --- | --- | --- | --- | --- |
| 50 | 0.01 | 5 | 3.080 | 0.952 | 0.0 |
| 100 | 0.03 | 9 | 3.097 | 0.952 | 0.1 |
| 200 | 0.05 | 17 | 3.113 | 0.952 | 0.2 |
| 500 | 0.11 | 36 | 3.132 | 0.952 | 0.3 |
| 1000 | 0.17 | 55 | 3.144 | 0.953 | 0.5 |
| 2000 | 0.23 | 75 | 3.151 | 0.953 | 0.7 |
| 5000 | 0.28 | 91 | 3.156 | 0.953 | 0.8 |

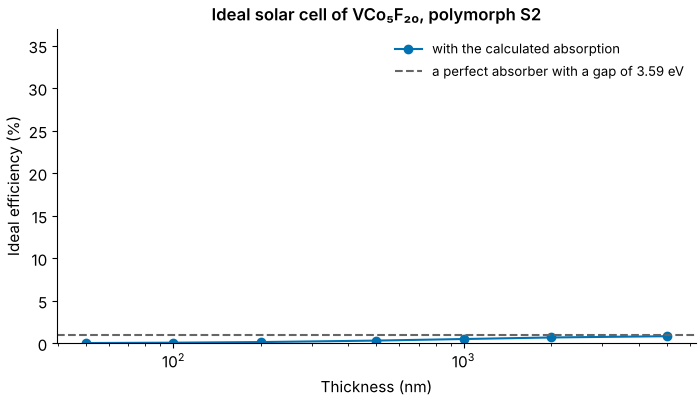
An ideal solar cell's efficiency against the film's thickness, with two passes of the light and a perfect absorber's dark current.

#### Error bars

Each value was found again from the coarser mesh's spectrum, and with the gap raised by its own error bar. Its error bar is the root of the sum of the two changes' squares. That covers the sampling of the Brillouin zone alone. The last column has each value with r²SCAN+rVV10+U's own gap, and so shows how much it hangs on the functional. Neither covers excitons, local fields or the lattice's motion.

|  | Finer mesh | Coarser mesh | Gap raised by its error bar | ± | With no shift |
| --- | --- | --- | --- | --- | --- |
| Mean electronic permittivity after the shift | 2.628 | 2.637 | 2.622 | 0.011 | 2.856 |
| Least principal permittivity | 2.530 | 2.543 | 2.524 | 0.014 | 2.732 |
| Greatest principal permittivity | 2.703 | 2.712 | 2.697 | 0.011 | 2.951 |
| Mean index at 589 nm | 1.6686 | 1.6719 | 1.6658 | 0.0043 | 1.7791 |
| Birefringence at 589 nm without local fields | 0.0637 | 0.0618 | 0.0632 | 0.0020 | 0.0852 |
| Abbe number | 17.5 | 17.4 | 17.8 | 0.3 | – |
| Energy at which absorption first reaches 1 per µm (eV) | 3.942 | 4.017 | 3.974 | 0.081 | 3.009 |
| Absorption 0.5 eV above the least direct gap (1/µm) | 2.18 | 1.75 | 2.19 | 0.42 | 1.64 |
| Absorption 1 eV above the least direct gap (1/µm) | 13.71 | 14.30 | 13.82 | 0.60 | 10.69 |
| Ideal solar efficiency of a 500 nm film (%) | 0.33 | 0.30 | 0.27 | 0.06 | 5.41 |
| Ideal solar efficiency of a 2 µm film (%) | 0.69 | 0.68 | 0.59 | 0.10 | 8.44 |
| Solar limit of a perfect absorber with the same gap (%) | 0.93 | 0.93 | 0.81 | 0.12 | 10.45 |
| Reflectance at 589 nm (%) | 6.28 | 6.33 | 6.24 | 0.06 | 7.86 |

The error bar of HSE06's gaps is the 0.0329 eV between its two meshes, and covers the mesh alone.

#### Limits

The shift rests on HSE06. Another hybrid can give another gap, which the error bars don't cover.

Local fields differ between the axes, so they can change the birefringence by far more than its error bar here. A self-consistent response to a field includes them, and this spectrum doesn't.

Gaussians at a few k-points give the absorption just above the edge as separate bumps, and what they spill under the least direct gap is cut from ε₂ but kept in ε₁. So the onset and any thin film's efficiency are rough.

Transitions within an open shell (d–d or f–f), which are weak but can set a crystal's colour, aren't described by independent electrons. Nor are the multiplets and the pull of a hole left in such a shell, so an edge that starts on one is rough.



Further known sources of error: the limited number of empty bands.

## Carrier masses of VCo5F20 (S2)

The bands are VASP's, in r²SCAN, with a Hubbard U where the polymorph has one.

The values are those of state S2, which stands for the polymorph.

### The bands

The cell, in Å, is the one relaxed in r²SCAN+rVV10, with 52 atoms. Tensors below are in its Cartesian frame, directions in square brackets are the nearest short multiples of its vectors, within 8°, and k-points are fractions of its reciprocal vectors.

```
    5.2974     0.0000     0.0000
    0.0024     9.5481     0.0000
    1.4732     2.4283    13.3250
```

The density was found in r²SCAN+U without spin–orbit coupling, in VASP, with plane waves to 500 eV on a 5×3×2 mesh. rVV10, which serves the forces, is left out. U − J is 3.3 eV on Co d, as fixed by matching HSE06's moment in this compound. The moments were started opposed, as in the lowest of the calculated orders, and the cell ended with 0.0 μB. That state is kept at every temperature.

VASP printed these iterations, with the energy, its change and the residuals:

```
       N       E                     dE             d eps       ncg     rms          rms(c)
DAV:   1     0.157389450641E+05    0.15739E+05   -0.18802E+05 26275   0.317E+03
DAV:   2     0.505417355819E+04   -0.10685E+05   -0.97372E+04 24430   0.139E+03
DAV:   3     0.969191994778E+03   -0.40850E+04   -0.38483E+04 33010   0.937E+02
DAV:   4    -0.138232008478E+03   -0.11074E+04   -0.97912E+03 36145   0.621E+02
DAV:   5    -0.503528612442E+03   -0.36530E+03   -0.32201E+03 36165   0.449E+02
DAV:   6    -0.634017266050E+03   -0.13049E+03   -0.12438E+03 36460   0.266E+02    0.705E+01
DAV:   7    -0.422560840286E+03    0.21146E+03   -0.77011E+02 35060   0.299E+02    0.529E+01
DAV:   8    -0.417719660784E+03    0.48412E+01   -0.19870E+02 36370   0.218E+02    0.542E+01
DAV:   9    -0.404083289042E+03    0.13636E+02   -0.74193E+01 36340   0.125E+02    0.426E+01
DAV:  10    -0.403682296332E+03    0.40099E+00   -0.42473E+01 34545   0.953E+01    0.380E+01
DAV:  11    -0.405145997715E+03   -0.14637E+01   -0.12817E+01 34850   0.814E+01    0.368E+01
DAV:  12    -0.402949833028E+03    0.21962E+01   -0.68828E+00 35090   0.554E+01    0.307E+01
DAV:  13    -0.407519174443E+03   -0.45693E+01   -0.39435E+01 29360   0.996E+01    0.319E+01
DAV:  14    -0.406078432766E+03    0.14407E+01   -0.39288E+00 34440   0.382E+01    0.246E+01
DAV:  15    -0.406260626766E+03   -0.18219E+00   -0.15063E+00 34890   0.311E+01    0.203E+01
DAV:  16    -0.405145509491E+03    0.11151E+01   -0.34733E+00 30480   0.800E+01    0.103E+01
DAV:  17    -0.405897213293E+03   -0.75170E+00   -0.97415E+00 35820   0.248E+01    0.209E+01
DAV:  18    -0.405833367104E+03    0.63846E-01   -0.10875E+00 35500   0.148E+01    0.193E+01
DAV:  19    -0.405797478740E+03    0.35888E-01   -0.13448E-01 35120   0.416E+00    0.193E+01
DAV:  20    -0.405718761811E+03    0.78717E-01   -0.27260E-02 36350   0.205E+00    0.191E+01
DAV:  21    -0.405695407593E+03    0.23354E-01   -0.50690E-02 35720   0.139E+00    0.187E+01
DAV:  22    -0.405731734255E+03   -0.36327E-01   -0.21850E-02 33370   0.230E+00    0.189E+01
DAV:  23    -0.405724771182E+03    0.69631E-02   -0.62247E-02 31340   0.341E+00    0.150E+01
DAV:  24    -0.405950595147E+03   -0.22582E+00   -0.24407E-01 32100   0.843E+00    0.179E+01
DAV:  25    -0.405924959366E+03    0.25636E-01   -0.16237E-01 35820   0.371E+00    0.114E+01
DAV:  26    -0.406194584206E+03   -0.26962E+00   -0.99226E-01 33380   0.140E+01    0.636E+00
DAV:  27    -0.406197536868E+03   -0.29527E-02   -0.10751E-01 35950   0.211E+00    0.625E+00
DAV:  28    -0.406066302015E+03    0.13123E+00   -0.79269E-02 34210   0.352E+00    0.623E+00
DAV:  29    -0.406148461107E+03   -0.82159E-01   -0.33620E-01 34990   0.370E+00    0.608E+00
DAV:  30    -0.406162587330E+03   -0.14126E-01   -0.26106E-02 34320   0.109E+00    0.601E+00
DAV:  31    -0.406387135399E+03   -0.22455E+00   -0.31032E-01 33290   0.936E+00    0.552E+00
DAV:  32    -0.406620654487E+03   -0.23352E+00   -0.17055E-01 35330   0.156E+01    0.503E+00
DAV:  33    -0.406706823237E+03   -0.86169E-01   -0.32365E-01 35600   0.178E+01    0.558E+00
DAV:  34    -0.406762716102E+03   -0.55893E-01   -0.26644E-01 35780   0.817E+00    0.674E+00
DAV:  35    -0.406839666159E+03   -0.76950E-01   -0.93880E-02 32380   0.113E+01    0.507E+00
DAV:  36    -0.406876893051E+03   -0.37227E-01   -0.42492E-02 36040   0.215E+00    0.493E+00
DAV:  37    -0.407010237574E+03   -0.13334E+00   -0.24906E-02 34320   0.418E+00    0.451E+00
DAV:  38    -0.407126506254E+03   -0.11627E+00   -0.27687E-02 35920   0.329E+00    0.414E+00
DAV:  39    -0.407284671086E+03   -0.15816E+00   -0.89294E-02 34320   0.747E+00    0.358E+00
DAV:  40    -0.407269912012E+03    0.14759E-01   -0.83530E-02 36320   0.447E+00    0.344E+00
DAV:  41    -0.407199429211E+03    0.70483E-01   -0.60240E-02 35880   0.417E+00    0.350E+00
DAV:  42    -0.407117668758E+03    0.81760E-01   -0.24584E-02 35540   0.254E+00    0.368E+00
DAV:  43    -0.407010852648E+03    0.10682E+00   -0.18843E-02 34880   0.252E+00    0.382E+00
DAV:  44    -0.406932387091E+03    0.78466E-01   -0.81665E-03 32140   0.183E+00    0.399E+00
DAV:  45    -0.406835669079E+03    0.96718E-01   -0.94260E-03 32550   0.295E+00    0.426E+00
DAV:  46    -0.406848219299E+03   -0.12550E-01   -0.34183E-03 33670   0.564E-01    0.423E+00
DAV:  47    -0.406857015402E+03   -0.87961E-02   -0.32346E-04 16470   0.389E-01    0.423E+00
DAV:  48    -0.407024747021E+03   -0.16773E+00   -0.13196E-02 30530   0.332E+00    0.388E+00
DAV:  49    -0.407159062802E+03   -0.13432E+00   -0.15969E-02 33730   0.235E+00    0.358E+00
DAV:  50    -0.407196022186E+03   -0.36959E-01   -0.39068E-03 27180   0.101E+00    0.347E+00
DAV:  51    -0.407336255629E+03   -0.14023E+00   -0.15513E-02 30760   0.311E+00    0.305E+00
DAV:  52    -0.407492349590E+03   -0.15609E+00   -0.35771E-02 34190   0.458E+00    0.245E+00
DAV:  53    -0.407600641038E+03   -0.10829E+00   -0.33969E-02 35040   0.353E+00    0.202E+00
DAV:  54    -0.407698752603E+03   -0.98112E-01   -0.33102E-02 31770   0.470E+00    0.143E+00
DAV:  55    -0.407727747240E+03   -0.28995E-01   -0.17507E-02 34700   0.188E+00    0.121E+00
DAV:  56    -0.407742630498E+03   -0.14883E-01   -0.38696E-03 29650   0.123E+00    0.106E+00
DAV:  57    -0.407760837255E+03   -0.18207E-01   -0.29142E-03 21790   0.135E+00    0.889E-01
DAV:  58    -0.407781560033E+03   -0.20723E-01   -0.63333E-03 25200   0.243E+00    0.603E-01
DAV:  59    -0.407789200010E+03   -0.76400E-02   -0.83232E-03 34010   0.137E+00    0.476E-01
DAV:  60    -0.407797393082E+03   -0.81931E-02   -0.91543E-03 25880   0.421E+00    0.313E-01
DAV:  61    -0.407799984189E+03   -0.25911E-02   -0.11170E-02 35600   0.846E-01    0.320E-01
DAV:  62    -0.407800796683E+03   -0.81249E-03   -0.15801E-03 25120   0.107E+00    0.271E-01
DAV:  63    -0.407801537029E+03   -0.74035E-03   -0.85621E-04 16300   0.821E-01    0.286E-01
DAV:  64    -0.407801062385E+03    0.47464E-03   -0.78260E-04 17290   0.729E-01    0.330E-01
DAV:  65    -0.407801310097E+03   -0.24771E-03   -0.36678E-03 19100   0.150E+00    0.268E-01
DAV:  66    -0.407801531538E+03   -0.22144E-03   -0.21261E-03 19710   0.132E+00    0.206E-01
DAV:  67    -0.407802134625E+03   -0.60309E-03   -0.17640E-03 22290   0.100E+00    0.188E-01
DAV:  68    -0.407802374233E+03   -0.23961E-03   -0.20166E-03 17480   0.859E-01    0.168E-01
DAV:  69    -0.407802452701E+03   -0.78468E-04   -0.27726E-03 21430   0.949E-01    0.174E-01
DAV:  70    -0.407802736152E+03   -0.28345E-03   -0.48635E-03 22430   0.123E+00    0.188E-01
DAV:  71    -0.407802951827E+03   -0.21568E-03   -0.48574E-03 23980   0.974E-01    0.191E-01
DAV:  72    -0.407803282062E+03   -0.33023E-03   -0.21334E-03 21500   0.471E-01    0.198E-01
DAV:  73    -0.407803466670E+03   -0.18461E-03   -0.52196E-04 17840   0.205E-01    0.197E-01
DAV:  74    -0.407803436157E+03    0.30513E-04   -0.65722E-05 10590   0.168E-01    0.197E-01
DAV:  75    -0.407803484691E+03   -0.48534E-04   -0.99124E-05 12030   0.331E-01    0.200E-01
DAV:  76    -0.407803518742E+03   -0.34051E-04   -0.23593E-04 12400   0.369E-01    0.199E-01
DAV:  77    -0.407803392501E+03    0.12624E-03   -0.93824E-04 18950   0.133E+00    0.116E-01
DAV:  78    -0.407803116672E+03    0.27583E-03   -0.18713E-03 18560   0.886E-01    0.111E-01
DAV:  79    -0.407803276616E+03   -0.15994E-03   -0.55969E-04 16000   0.387E-01    0.105E-01
DAV:  80    -0.407803108015E+03    0.16860E-03   -0.99352E-04 17600   0.735E-01    0.113E-01
DAV:  81    -0.407803168563E+03   -0.60548E-04   -0.14504E-03 20860   0.543E-01    0.112E-01
DAV:  82    -0.407802788935E+03    0.37963E-03   -0.14994E-03 18980   0.886E-01    0.119E-01
DAV:  83    -0.407803220939E+03   -0.43200E-03   -0.31842E-03 24450   0.347E-01    0.119E-01
DAV:  84    -0.407803407277E+03   -0.18634E-03   -0.23094E-04 14950   0.165E-01    0.117E-01
DAV:  85    -0.407803339160E+03    0.68117E-04   -0.71087E-05 10980   0.250E-01    0.118E-01
DAV:  86    -0.407803034100E+03    0.30506E-03   -0.12346E-03 19520   0.992E-01    0.135E-01
DAV:  87    -0.407803113951E+03   -0.79851E-04   -0.86451E-04 19090   0.655E-01    0.129E-01
DAV:  88    -0.407803349908E+03   -0.23596E-03   -0.10726E-03 20640   0.173E-01    0.122E-01
DAV:  89    -0.407803399119E+03   -0.49211E-04   -0.67984E-05 11160   0.174E-01    0.120E-01
DAV:  90    -0.407803379780E+03    0.19339E-04   -0.68983E-05 11570   0.290E-01    0.120E-01
DAV:  91    -0.407803412890E+03   -0.33110E-04   -0.59141E-05 10740   0.156E-01    0.118E-01
DAV:  92    -0.407803456650E+03   -0.43760E-04   -0.15221E-04 11710   0.433E-01    0.112E-01
DAV:  93    -0.407803461909E+03   -0.52584E-05   -0.27249E-05 10920   0.156E-01
   1 F= -.40780346E+03 E0= -.40780346E+03  d E =-.359711E-53  mag=     0.0007
```

Transport needs the bands' slopes within a few kT of each edge, which a uniform mesh smooths over where a valley is narrow. So the levels were found on an 8×6×4 mesh. No band bends sharply enough near an edge to need a finer spacing there. The mesh has 100 distinct k-points. 61 valence and 40 conduction levels come within 1.2 eV of the edges, and BoltzTraP2 fitted each by a Fourier series that reaches 104 Å in real space. The density, the levels and the fit took 15765 s on 60 CPUs (AMD EPYC).

These are the levels in eV that VASP returned at those k-points, beginning with the nearest to either edge. V1 is the highest valence level and C1 the lowest conduction level.

| k | V3 | V2 | V1 | C1 | C2 | C3 |
| --- | --- | --- | --- | --- | --- | --- |
| (0.5, 0, 0) | −1.9536 | −1.7739 | −1.7425 | 0.8576 | 0.8696 | 0.8787 |
| (0, 0, 0.5) | −2.0095 | −1.8385 | −1.8001 | 0.8432 | 0.8638 | 0.8887 |
| (0, 0, 0) | −2.0133 | −1.8386 | −1.7999 | 0.8433 | 0.8650 | 0.8883 |
| (0, 0, 0.25) | −2.0113 | −1.8385 | −1.8000 | 0.8433 | 0.8644 | 0.8885 |
| (0.5, 0, 0.25) | −1.9538 | −1.7748 | −1.7427 | 0.8576 | 0.8689 | 0.8786 |
| (0.5, 0, 0.5) | −1.9538 | −1.7757 | −1.7429 | 0.8578 | 0.8683 | 0.8785 |
| (0.5, 0.167, 0) | −1.9537 | −1.7754 | −1.7436 | 0.8597 | 0.8698 | 0.8781 |
| (0.5, 0.167, 0.25) | −1.9536 | −1.7762 | −1.7436 | 0.8596 | 0.8692 | 0.8781 |
| (0.5, 0.167, 0.5) | −1.9540 | −1.7770 | −1.7438 | 0.8598 | 0.8685 | 0.8779 |
| (0.5, 0.167, −0.25) | −1.9543 | −1.7761 | −1.7439 | 0.8597 | 0.8691 | 0.8780 |
| (0.125, 0, 0) | −2.0146 | −1.8266 | −1.7875 | 0.8457 | 0.8667 | 0.8890 |
| (0.125, 0, 0.25) | −2.0155 | −1.8264 | −1.7877 | 0.8457 | 0.8659 | 0.8894 |
| (0.125, 0, 0.5) | −2.0134 | −1.8260 | −1.7876 | 0.8457 | 0.8655 | 0.8897 |
| (0.125, 0, −0.25) | −2.0124 | −1.8261 | −1.7874 | 0.8458 | 0.8662 | 0.8893 |
| (0.5, 0.333, 0.25) | −1.9550 | −1.7791 | −1.7456 | 0.8647 | 0.8698 | 0.8760 |
| (0.5, 0.333, 0.5) | −1.9554 | −1.7797 | −1.7458 | 0.8648 | 0.8691 | 0.8759 |
| (0.5, 0.333, 0) | −1.9557 | −1.7785 | −1.7459 | 0.8648 | 0.8703 | 0.8761 |
| (0.5, 0.333, −0.25) | −1.9561 | −1.7791 | −1.7461 | 0.8648 | 0.8697 | 0.8760 |
| (0.125, 0.167, 0.5) | −2.0099 | −1.8239 | −1.7869 | 0.8473 | 0.8670 | 0.8898 |
| (0.5, 0.5, 0.5) | −1.9566 | −1.7811 | −1.7467 | 0.8694 | 0.8695 | 0.8729 |
| (0.125, 0.167, 0) | −2.0132 | −1.8250 | −1.7869 | 0.8474 | 0.8682 | 0.8892 |
| (0.125, 0.167, 0.25) | −2.0132 | −1.8245 | −1.7870 | 0.8475 | 0.8675 | 0.8896 |
| (0.125, 0.167, −0.25) | −2.0098 | −1.8242 | −1.7866 | 0.8475 | 0.8677 | 0.8895 |
| (0.5, 0.5, 0.25) | −1.9570 | −1.7806 | −1.7469 | 0.8694 | 0.8700 | 0.8729 |
| (0.5, 0.5, 0) | −1.9575 | −1.7801 | −1.7471 | 0.8695 | 0.8707 | 0.8730 |
| (0, 0.167, 0) | −2.0105 | −1.8372 | −1.7995 | 0.8479 | 0.8662 | 0.8887 |
| (0, 0.167, −0.25) | −2.0089 | −1.8372 | −1.7996 | 0.8479 | 0.8654 | 0.8890 |
| (0, 0.167, 0.25) | −2.0098 | −1.8367 | −1.7995 | 0.8480 | 0.8656 | 0.8890 |
| (0, 0.167, 0.5) | −2.0082 | −1.8366 | −1.7995 | 0.8480 | 0.8649 | 0.8892 |
| (0.375, 0, 0) | −1.9687 | −1.7813 | −1.7482 | 0.8560 | 0.8698 | 0.8825 |
| (0.375, 0, −0.25) | −1.9680 | −1.7812 | −1.7482 | 0.8560 | 0.8695 | 0.8823 |
| (0.375, 0, 0.25) | −1.9694 | −1.7825 | −1.7486 | 0.8559 | 0.8689 | 0.8822 |
| (0.375, 0, 0.5) | −1.9687 | −1.7824 | −1.7486 | 0.8560 | 0.8687 | 0.8821 |
| (0.375, 0.167, 0) | −1.9594 | −1.7828 | −1.7486 | 0.8558 | 0.8705 | 0.8845 |
| (0.375, 0.167, −0.25) | −1.9595 | −1.7825 | −1.7486 | 0.8557 | 0.8701 | 0.8844 |
| (0.375, 0.167, 0.25) | −1.9596 | −1.7839 | −1.7487 | 0.8558 | 0.8697 | 0.8843 |
| (0.375, 0.167, 0.5) | −1.9595 | −1.7836 | −1.7487 | 0.8558 | 0.8694 | 0.8842 |
| (0.375, −0.167, −0.25) | −1.9763 | −1.7813 | −1.7491 | 0.8610 | 0.8694 | 0.8786 |
| (0.375, −0.167, 0) | −1.9775 | −1.7813 | −1.7493 | 0.8611 | 0.8698 | 0.8786 |
| (0.375, −0.167, 0.5) | −1.9772 | −1.7822 | −1.7495 | 0.8612 | 0.8686 | 0.8785 |
| (0.375, −0.167, 0.25) | −1.9783 | −1.7824 | −1.7497 | 0.8611 | 0.8689 | 0.8784 |
| (0.375, 0.333, 0.5) | −1.9582 | −1.7848 | −1.7498 | 0.8601 | 0.8700 | 0.8832 |
| (0.375, 0.333, −0.25) | −1.9586 | −1.7839 | −1.7499 | 0.8601 | 0.8707 | 0.8833 |
| (0.375, 0.333, 0.25) | −1.9585 | −1.7853 | −1.7500 | 0.8601 | 0.8703 | 0.8832 |
| (0.375, 0.333, 0) | −1.9588 | −1.7844 | −1.7501 | 0.8600 | 0.8711 | 0.8834 |
| (0.25, 0.167, 0) | −1.9881 | −1.8018 | −1.7641 | 0.8509 | 0.8704 | 0.8895 |
| (0.25, 0.167, 0.25) | −1.9884 | −1.8020 | −1.7643 | 0.8509 | 0.8697 | 0.8900 |
| (0.25, 0.167, 0.5) | −1.9867 | −1.8010 | −1.7641 | 0.8509 | 0.8694 | 0.8903 |
| (0.25, 0.167, −0.25) | −1.9865 | −1.8007 | −1.7638 | 0.8509 | 0.8701 | 0.8898 |
| (0.25, 0, 0) | −2.0039 | −1.8016 | −1.7648 | 0.8511 | 0.8692 | 0.8893 |
| (0.375, −0.333, −0.25) | −1.9755 | −1.7827 | −1.7505 | 0.8692 | 0.8700 | 0.8736 |
| (0.25, 0, 0.25) | −2.0037 | −1.8020 | −1.7651 | 0.8512 | 0.8684 | 0.8899 |
| (0.25, 0, 0.5) | −2.0029 | −1.8013 | −1.7649 | 0.8512 | 0.8680 | 0.8902 |
| (0.25, 0, −0.25) | −2.0022 | −1.8008 | −1.7646 | 0.8513 | 0.8689 | 0.8897 |
| (0.375, 0.5, 0.5) | −1.9664 | −1.7848 | −1.7508 | 0.8667 | 0.8699 | 0.8780 |
| (0.375, −0.333, 0) | −1.9766 | −1.7829 | −1.7508 | 0.8693 | 0.8704 | 0.8737 |
| (0.375, −0.333, 0.5) | −1.9763 | −1.7835 | −1.7508 | 0.8693 | 0.8693 | 0.8735 |
| (0.375, 0.5, −0.25) | −1.9663 | −1.7841 | −1.7509 | 0.8667 | 0.8707 | 0.8780 |
| (0.375, −0.333, 0.25) | −1.9774 | −1.7837 | −1.7511 | 0.8694 | 0.8696 | 0.8735 |
| (0.375, 0.5, 0) | −1.9672 | −1.7844 | −1.7512 | 0.8668 | 0.8711 | 0.8781 |
| (0.375, 0.5, 0.25) | −1.9673 | −1.7852 | −1.7512 | 0.8667 | 0.8703 | 0.8781 |
| (0.125, −0.167, 0) | −2.0133 | −1.8251 | −1.7872 | 0.8526 | 0.8670 | 0.8895 |
| (0.125, −0.167, 0.25) | −2.0171 | −1.8251 | −1.7873 | 0.8527 | 0.8662 | 0.8900 |
| (0.125, −0.167, 0.5) | −2.0144 | −1.8246 | −1.7872 | 0.8527 | 0.8658 | 0.8902 |
| (0.125, −0.167, −0.25) | −2.0109 | −1.8245 | −1.7870 | 0.8527 | 0.8667 | 0.8897 |
| (0.125, 0.333, 0.25) | −2.0034 | −1.8214 | −1.7859 | 0.8566 | 0.8693 | 0.8903 |
| (0.125, 0.333, 0.5) | −2.0005 | −1.8203 | −1.7857 | 0.8566 | 0.8690 | 0.8905 |
| (0.125, 0.333, −0.25) | −2.0001 | −1.8210 | −1.7856 | 0.8566 | 0.8696 | 0.8902 |
| (0.125, 0.333, 0) | −2.0027 | −1.8220 | −1.7856 | 0.8567 | 0.8701 | 0.8901 |
| (0.25, 0.333, 0.5) | −1.9807 | −1.7993 | −1.7638 | 0.8569 | 0.8705 | 0.8905 |
| (0.25, 0.333, 0) | −1.9821 | −1.8003 | −1.7639 | 0.8570 | 0.8715 | 0.8900 |
| (0.25, 0.333, 0.25) | −1.9825 | −1.8005 | −1.7641 | 0.8570 | 0.8706 | 0.8904 |
| (0.25, 0.333, −0.25) | −1.9804 | −1.7989 | −1.7635 | 0.8571 | 0.8713 | 0.8902 |
| (0.25, −0.167, 0) | −2.0056 | −1.7999 | −1.7654 | 0.8584 | 0.8690 | 0.8848 |
| (0.25, −0.167, 0.5) | −2.0091 | −1.8000 | −1.7655 | 0.8584 | 0.8679 | 0.8847 |
| (0.25, −0.167, −0.25) | −2.0079 | −1.7994 | −1.7651 | 0.8584 | 0.8688 | 0.8848 |
| (0.25, −0.167, 0.25) | −2.0067 | −1.8005 | −1.7657 | 0.8585 | 0.8682 | 0.8847 |
| (0, 0.333, 0) | −2.0026 | −1.8342 | −1.7983 | 0.8597 | 0.8683 | 0.8886 |
| (0, 0.333, 0.25) | −2.0022 | −1.8335 | −1.7983 | 0.8598 | 0.8679 | 0.8885 |
| (0, 0.333, 0.5) | −2.0011 | −1.8331 | −1.7984 | 0.8598 | 0.8672 | 0.8885 |
| (0, 0.333, −0.25) | −2.0014 | −1.8340 | −1.7984 | 0.8598 | 0.8676 | 0.8886 |
| (0.25, 0.5, −0.25) | −1.9871 | −1.7976 | −1.7643 | 0.8663 | 0.8712 | 0.8827 |
| (0.25, 0.5, 0) | −1.9889 | −1.7987 | −1.7644 | 0.8664 | 0.8714 | 0.8827 |
| (0.25, 0.5, 0.5) | −1.9878 | −1.7979 | −1.7644 | 0.8664 | 0.8703 | 0.8827 |
| (0.25, 0.5, 0.25) | −1.9896 | −1.7990 | −1.7646 | 0.8663 | 0.8705 | 0.8827 |
| (0.125, −0.333, 0) | −2.0075 | −1.8220 | −1.7861 | 0.8653 | 0.8688 | 0.8832 |
| (0.125, −0.333, 0.25) | −2.0075 | −1.8220 | −1.7862 | 0.8653 | 0.8680 | 0.8832 |
| (0.125, −0.333, 0.5) | −2.0057 | −1.8212 | −1.7862 | 0.8653 | 0.8677 | 0.8831 |
| (0.125, −0.333, −0.25) | −2.0056 | −1.8210 | −1.7860 | 0.8653 | 0.8685 | 0.8832 |
| (0.25, −0.333, −0.25) | −2.0035 | −1.7979 | −1.7651 | 0.8693 | 0.8699 | 0.8774 |
| (0.25, −0.333, 0) | −2.0054 | −1.7986 | −1.7652 | 0.8694 | 0.8702 | 0.8775 |
| (0.25, −0.333, 0.5) | −2.0045 | −1.7983 | −1.7652 | 0.8690 | 0.8694 | 0.8774 |
| (0.25, −0.333, 0.25) | −2.0068 | −1.7990 | −1.7655 | 0.8693 | 0.8694 | 0.8774 |
| (0, 0.5, 0.5) | −1.9978 | −1.8315 | −1.7978 | 0.8684 | 0.8706 | 0.8796 |
| (0.125, 0.5, 0.25) | −2.0007 | −1.8201 | −1.7854 | 0.8684 | 0.8695 | 0.8822 |
| (0.125, 0.5, −0.25) | −1.9982 | −1.8193 | −1.7853 | 0.8684 | 0.8701 | 0.8822 |
| (0.125, 0.5, 0) | −2.0002 | −1.8205 | −1.7854 | 0.8685 | 0.8703 | 0.8822 |
| (0.125, 0.5, 0.5) | −1.9985 | −1.8190 | −1.7854 | 0.8685 | 0.8694 | 0.8821 |
| (0, 0.5, 0.25) | −1.9984 | −1.8322 | −1.7978 | 0.8689 | 0.8705 | 0.8798 |
| (0, 0.5, 0) | −1.9990 | −1.8329 | −1.7979 | 0.8694 | 0.8705 | 0.8799 |

BoltzTraP2 returned −1.7425 eV for the valence band's top and 0.8432 eV for the conduction band's bottom. Their difference is a gap of 2.586 eV, against 0.418 eV in the run that relaxed the cell, which had rVV10 and other settings, and no Hubbard term. The gap is left as it is, with no hybrid's correction.

A series can swing between its points, so 40 further k-points beside the edges were calculated and kept out of the fit:

| k | V1 calculated | V1 fitted | C1 calculated | C1 fitted |
| --- | --- | --- | --- | --- |
| (−0.004, 0.007, 0.018) | −1.7999 | −1.7999 | 0.8433 | 0.8433 |
| (0.02, −0.019, 0.013) | −1.7996 | −1.7995 | 0.8435 | 0.8435 |
| (0.012, 0.047, −0.048) | −1.7998 | −1.7998 | 0.8436 | 0.8437 |
| (0.051, −0.038, −0.088) | −1.7975 | −1.7975 | 0.8443 | 0.8442 |
| (−0.004, 0.007, 0.268) | −1.8000 | −1.8000 | 0.8433 | 0.8433 |
| (0.02, −0.019, 0.263) | −1.7997 | −1.7997 | 0.8434 | 0.8435 |
| (0.012, 0.047, 0.202) | −1.7999 | −1.7998 | 0.8436 | 0.8437 |
| (0.051, −0.038, 0.162) | −1.7977 | −1.7976 | 0.8442 | 0.8442 |
| (−0.004, 0.007, −0.482) | −1.8000 | −1.8001 | 0.8432 | 0.8432 |
| (0.02, −0.019, −0.487) | −1.7997 | −1.7997 | 0.8434 | 0.8434 |
| (0.012, 0.047, 0.452) | −1.7999 | −1.7999 | 0.8435 | 0.8436 |
| (0.051, −0.038, 0.412) | −1.7978 | −1.7977 | 0.8442 | 0.8442 |
| (0.121, 0.007, 0.018) | −1.7881 | −1.7881 | 0.8455 | 0.8455 |
| (0.145, −0.019, 0.013) | −1.7840 | −1.7841 | 0.8469 | 0.8468 |
| (0.137, 0.047, −0.048) | −1.7852 | −1.7853 | 0.8457 | 0.8458 |
| (0.176, −0.038, −0.088) | −1.7782 | −1.7782 | 0.8488 | 0.8486 |
| (0.121, 0.007, 0.268) | −1.7883 | −1.7883 | 0.8455 | 0.8455 |
| (0.145, −0.019, 0.263) | −1.7843 | −1.7843 | 0.8469 | 0.8468 |
| (0.137, 0.047, 0.202) | −1.7854 | −1.7855 | 0.8458 | 0.8458 |
| (0.176, −0.038, 0.162) | −1.7784 | −1.7785 | 0.8488 | 0.8486 |
| (0.496, 0.007, 0.018) | −1.7425 | −1.7425 | 0.8576 | 0.8576 |
| (−0.48, −0.019, 0.013) | −1.7426 | −1.7427 | 0.8576 | 0.8576 |
| (−0.488, 0.047, −0.048) | −1.7427 | −1.7427 | 0.8578 | 0.8578 |
| (−0.449, −0.038, −0.088) | −1.7436 | −1.7435 | 0.8571 | 0.8572 |
| (0.496, 0.007, 0.268) | −1.7427 | −1.7427 | 0.8576 | 0.8576 |
| (−0.48, −0.019, 0.263) | −1.7428 | −1.7429 | 0.8576 | 0.8576 |
| (−0.488, 0.047, 0.202) | −1.7427 | −1.7427 | 0.8579 | 0.8578 |
| (−0.449, −0.038, 0.162) | −1.7435 | −1.7435 | 0.8572 | 0.8572 |
| (0.496, 0.007, −0.482) | −1.7429 | −1.7429 | 0.8578 | 0.8578 |
| (−0.48, −0.019, −0.487) | −1.7430 | −1.7430 | 0.8577 | 0.8577 |
| (−0.488, 0.047, 0.452) | −1.7430 | −1.7430 | 0.8580 | 0.8580 |
| (−0.449, −0.038, 0.412) | −1.7439 | −1.7438 | 0.8572 | 0.8573 |
| (0.496, 0.174, 0.018) | −1.7437 | −1.7437 | 0.8598 | 0.8598 |
| (−0.48, 0.148, 0.013) | −1.7435 | −1.7435 | 0.8596 | 0.8597 |
| (−0.488, 0.214, −0.048) | −1.7444 | −1.7444 | 0.8613 | 0.8613 |
| (−0.449, 0.129, −0.088) | −1.7443 | −1.7443 | 0.8596 | 0.8595 |
| (0.496, 0.174, 0.268) | −1.7437 | −1.7437 | 0.8597 | 0.8597 |
| (−0.48, 0.148, 0.263) | −1.7436 | −1.7436 | 0.8596 | 0.8596 |
| (−0.488, 0.214, 0.202) | −1.7442 | −1.7442 | 0.8612 | 0.8611 |
| (−0.449, 0.129, 0.162) | −1.7442 | −1.7441 | 0.8595 | 0.8594 |

Over all the bands, weighted by how near each level is to its edge, the root mean square miss is 0.2 meV. The series doesn't overshoot the calculated edges.

### Valleys and band edges

A valley is a minimum of a band's distance from the gap. Minima with a barrier of under 15 meV between them count as one valley, which is placed at a point of symmetry if it holds one, and its depth is that of its lowest point. These lie within 0.3 eV of their edge. Copies are those that symmetry makes, less any that are joined in that way, and more copies or bands hold more carriers at the same energy. Each band here holds one electron to a cell, since the two spins are counted apart.

| Carriers | k | Depth (eV) | Copies | Bands |
| --- | --- | --- | --- | --- |
| holes | (0.5, 0, 0) | 0.000 | 1 | 1 |
| holes | (0.5, 0, 0) | 0.031 | 1 | 1 |
| holes | (0.5, 0, 0) | 0.210 | 1 | 1 |
| holes | (0.5, 0.5, 0.5) | 0.229 | 1 | 1 |
| holes | (0, 0.5, 0) | 0.293 | 1 | 1 |
| electrons | (0, 0, 0.5) | 0.000 | 1 | 1 |
| electrons | (0, 0, 0.5) | 0.021 | 1 | 1 |
| electrons | (0.5, 0.5, 0.5) | 0.030 | 1 | 1 |
| electrons | (0, 0, 0) | 0.045 | 1 | 1 |
| electrons | (0, 0, 0) | 0.081 | 1 | 1 |
| electrons | (0, 0.5, 0) | 0.100 | 1 | 1 |
| electrons | (0, 0, 0.5) | 0.103 | 1 | 1 |
| electrons | (0.5, 0, 0) | 0.154 | 1 | 1 |
| electrons | (0, 0.5, 0.5) | 0.169 | 1 | 1 |
| electrons | (0, 0, 0.5) | 0.177 | 1 | 1 |

The highest valence band is 0.06 eV wide among the calculated points, and the lowest conduction band 0.03 eV.

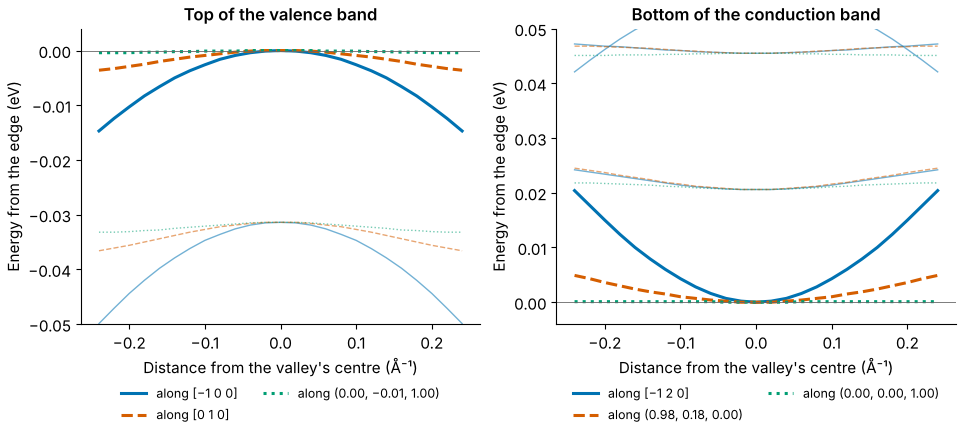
The interpolated bands of VCo5F20 (S2) near each edge, in r²SCAN+U, along the three principal axes of that side's conductivity. Thick lines are the band at the edge, and thin ones any of the next three that come into view. The two panels have their own scales.

The band at the holes' edge, in eV from that edge, through k = (0.5, 0, 0):

| Distance (Å⁻¹) | Along [−1 0 0] | Along [0 1 0] | Along (0.00, −0.01, 1.00) |
| --- | --- | --- | --- |
| −0.24 | −0.0147 | −0.0036 | −0.0004 |
| −0.22 | −0.0124 | −0.0033 | −0.0004 |
| −0.20 | −0.0103 | −0.0029 | −0.0004 |
| −0.18 | −0.0083 | −0.0025 | −0.0003 |
| −0.16 | −0.0066 | −0.0020 | −0.0003 |
| −0.14 | −0.0050 | −0.0016 | −0.0002 |
| −0.12 | −0.0037 | −0.0012 | −0.0002 |
| −0.10 | −0.0026 | −0.0009 | −0.0001 |
| −0.08 | −0.0016 | −0.0006 | −0.0001 |
| −0.06 | −0.0009 | −0.0003 | −0.0001 |
| −0.04 | −0.0004 | −0.0001 | 0.0000 |
| −0.02 | −0.0001 | 0.0000 | 0.0000 |
| 0.00 | 0.0000 | 0.0000 | 0.0000 |
| 0.02 | −0.0001 | 0.0000 | 0.0000 |
| 0.04 | −0.0004 | −0.0001 | 0.0000 |
| 0.06 | −0.0009 | −0.0003 | −0.0001 |
| 0.08 | −0.0016 | −0.0006 | −0.0001 |
| 0.10 | −0.0026 | −0.0009 | −0.0001 |
| 0.12 | −0.0037 | −0.0012 | −0.0002 |
| 0.14 | −0.0050 | −0.0016 | −0.0002 |
| 0.16 | −0.0066 | −0.0020 | −0.0003 |
| 0.18 | −0.0083 | −0.0025 | −0.0003 |
| 0.20 | −0.0103 | −0.0029 | −0.0004 |
| 0.22 | −0.0124 | −0.0033 | −0.0004 |
| 0.24 | −0.0147 | −0.0036 | −0.0004 |

Its rise is its mean move away from the gap at ±0.04 Å⁻¹, and a parabola has m/mₑ = 3.81 eV Å² × k² over that rise. These masses are the fitted series' at this one point, and the next section's average over all the warm carriers.

| Along | Rise (meV) | Mass (mₑ) |
| --- | --- | --- |
| [−1 0 0] | 0.40 | 15 |
| [0 1 0] | 0.10 | flat |
| (0.00, −0.01, 1.00) | 0.00 | flat |

The band at the electrons' edge, in eV from that edge, through k = (0, 0, 0.5):

| Distance (Å⁻¹) | Along [−1 2 0] | Along (0.98, 0.18, 0.00) | Along (0.00, 0.00, 1.00) |
| --- | --- | --- | --- |
| −0.24 | 0.0204 | 0.0049 | 0.0001 |
| −0.22 | 0.0177 | 0.0043 | 0.0001 |
| −0.20 | 0.0150 | 0.0036 | 0.0001 |
| −0.18 | 0.0124 | 0.0030 | 0.0001 |
| −0.16 | 0.0100 | 0.0024 | 0.0001 |
| −0.14 | 0.0079 | 0.0019 | 0.0001 |
| −0.12 | 0.0060 | 0.0015 | 0.0001 |
| −0.10 | 0.0043 | 0.0010 | 0.0001 |
| −0.08 | 0.0028 | 0.0007 | 0.0001 |
| −0.06 | 0.0016 | 0.0004 | 0.0001 |
| −0.04 | 0.0007 | 0.0002 | 0.0000 |
| −0.02 | 0.0002 | 0.0000 | 0.0000 |
| 0.00 | 0.0000 | 0.0000 | 0.0000 |
| 0.02 | 0.0002 | 0.0000 | 0.0000 |
| 0.04 | 0.0007 | 0.0002 | 0.0000 |
| 0.06 | 0.0016 | 0.0004 | 0.0001 |
| 0.08 | 0.0028 | 0.0007 | 0.0001 |
| 0.10 | 0.0043 | 0.0010 | 0.0001 |
| 0.12 | 0.0060 | 0.0015 | 0.0001 |
| 0.14 | 0.0079 | 0.0019 | 0.0001 |
| 0.16 | 0.0100 | 0.0024 | 0.0001 |
| 0.18 | 0.0124 | 0.0030 | 0.0001 |
| 0.20 | 0.0150 | 0.0036 | 0.0001 |
| 0.22 | 0.0177 | 0.0043 | 0.0001 |
| 0.24 | 0.0204 | 0.0049 | 0.0001 |

Its rises and masses are found in the same way.

| Along | Rise (meV) | Mass (mₑ) |
| --- | --- | --- |
| [−1 2 0] | 0.70 | 8.7 |
| (0.98, 0.18, 0.00) | 0.20 | flat |
| (0.00, 0.00, 1.00) | 0.00 | flat |

### Effective masses

The mass that counts for conduction averages over every valley and band that the carriers occupy. With one time τ between collisions, σ = ne²τ/m, so the calculated σ/τ and n give the tensor 1/m without any knowledge of τ.

For holes at 300 K, BoltzTraP2 returned these densities and conductivities, with σ/τ in 10¹⁶ S/(m s):

| Fermi level into the band (eV) | Holes per cm³ | xx | xy | xz | yy | yz | zz |
| --- | --- | --- | --- | --- | --- | --- | --- |
| −0.290 | 1.19×10¹⁶ | 0.0014 | 0.0000 | 0.0000 | 0.0000 | 0.0000 | 0.0000 |
| −0.270 | 2.58×10¹⁶ | 0.0030 | 0.0000 | 0.0000 | 0.0000 | 0.0000 | 0.0000 |
| −0.250 | 5.58×10¹⁶ | 0.0064 | 0.0000 | 0.0000 | 0.0001 | 0.0000 | 0.0000 |
| −0.230 | 1.21×10¹⁷ | 0.0139 | 0.0000 | 0.0000 | 0.0002 | 0.0000 | 0.0000 |
| −0.210 | 2.62×10¹⁷ | 0.0302 | 0.0000 | 0.0000 | 0.0005 | 0.0000 | 0.0000 |
| −0.190 | 5.68×10¹⁷ | 0.0654 | 0.0001 | 0.0000 | 0.0011 | 0.0000 | 0.0001 |
| −0.170 | 1.23×10¹⁸ | 0.1417 | 0.0002 | 0.0000 | 0.0023 | 0.0000 | 0.0002 |
| −0.150 | 2.67×10¹⁸ | 0.3067 | 0.0003 | −0.0001 | 0.0049 | 0.0001 | 0.0005 |
| −0.130 | 5.77×10¹⁸ | 0.6631 | 0.0007 | −0.0002 | 0.0107 | 0.0001 | 0.0011 |
| −0.110 | 1.25×10¹⁹ | 1.4295 | 0.0015 | −0.0005 | 0.0229 | 0.0002 | 0.0023 |
| −0.090 | 2.68×10¹⁹ | 3.0617 | 0.0030 | −0.0011 | 0.0489 | 0.0005 | 0.0049 |
| −0.070 | 5.69×10¹⁹ | 6.4698 | 0.0058 | −0.0023 | 0.1022 | 0.0011 | 0.0105 |

Between those rows, the 1.0×10¹⁷ holes per cm³ of a net doping of 10¹⁷ have this σ/τ, in the same unit:

```
    0.011507     0.000012    -0.000004
    0.000012     0.000186     0.000002
   -0.000004     0.000002     0.000019
```

Dividing by ne²/mₑ = 0.2818, also in that unit, gives 1/m in 1/mₑ:

```
    0.04083     0.00004    -0.00001
    0.00004     0.00066     0.00001
   -0.00001     0.00001     0.00007
```

Its principal masses are 24 along [1 0 0], over 30 along [0 1 0] and over 30 along (0.00, −0.01, 1.00). The conductivity mass of grains side by side is their harmonic mean, 72.2 mₑ, which says only that the band is flat and its carriers are localised. The Fermi level lies 0.235 eV from the edge, inside the gap, where one parabolic band of free electrons would hold 2.84×10¹⁵ per cm³. The density-of-states mass is therefore (1.00×10¹⁷/2.84×10¹⁵)^(2/3) = 10.7 mₑ.

With four different tenths of the k-points left out of the fit, though never the two at the edges, the conductivity mass is 72.20, 72.22, 72.18 and 72.17. Its largest change, 0.033 mₑ, is taken as the error from the sampling.

For electrons at 300 K, BoltzTraP2 returned these densities and conductivities, with σ/τ in 10¹⁶ S/(m s):

| Fermi level into the band (eV) | Electrons per cm³ | xx | xy | xz | yy | yz | zz |
| --- | --- | --- | --- | --- | --- | --- | --- |
| −0.316 | 1.01×10¹⁶ | 0.0001 | 0.0000 | 0.0000 | 0.0003 | 0.0000 | 0.0000 |
| −0.296 | 2.18×10¹⁶ | 0.0002 | −0.0001 | 0.0000 | 0.0007 | 0.0000 | 0.0000 |
| −0.276 | 4.73×10¹⁶ | 0.0004 | −0.0002 | 0.0000 | 0.0016 | 0.0000 | 0.0000 |
| −0.256 | 1.02×10¹⁷ | 0.0008 | −0.0005 | 0.0000 | 0.0034 | 0.0000 | 0.0000 |
| −0.236 | 2.22×10¹⁷ | 0.0018 | −0.0010 | 0.0000 | 0.0073 | 0.0000 | 0.0000 |
| −0.216 | 4.82×10¹⁷ | 0.0039 | −0.0022 | 0.0000 | 0.0159 | 0.0000 | 0.0001 |
| −0.196 | 1.04×10¹⁸ | 0.0085 | −0.0048 | 0.0000 | 0.0344 | 0.0000 | 0.0002 |
| −0.176 | 2.26×10¹⁸ | 0.0184 | −0.0104 | 0.0000 | 0.0745 | 0.0001 | 0.0004 |
| −0.156 | 4.90×10¹⁸ | 0.0399 | −0.0225 | 0.0001 | 0.1613 | 0.0001 | 0.0008 |
| −0.136 | 1.06×10¹⁹ | 0.0862 | −0.0487 | 0.0002 | 0.3487 | 0.0003 | 0.0017 |
| −0.116 | 2.29×10¹⁹ | 0.1860 | −0.1049 | 0.0003 | 0.7511 | 0.0006 | 0.0038 |
| −0.096 | 4.95×10¹⁹ | 0.3991 | −0.2241 | 0.0007 | 1.6064 | 0.0013 | 0.0081 |

Between those rows, the 1.0×10¹⁷ electrons per cm³ of a net doping of 10¹⁷ have this σ/τ, in the same unit:

```
    0.000814    -0.000461     0.000001
   -0.000461     0.003297     0.000003
    0.000001     0.000003     0.000016
```

Dividing by ne²/mₑ = 0.2818, also in that unit, gives 1/m in 1/mₑ:

```
    0.00289    -0.00163     0.00001
   -0.00163     0.01170     0.00001
    0.00001     0.00001     0.00006
```

Its principal masses are over 30 along [−1 2 0], over 30 along (0.98, 0.18, 0.00) and over 30 along (0.00, 0.00, 1.00). The conductivity mass of grains side by side is their harmonic mean, 205 mₑ, which says only that the band is flat and its carriers are localised. The Fermi level lies 0.256 eV from the edge, inside the gap, where one parabolic band of free electrons would hold 1.24×10¹⁵ per cm³. The density-of-states mass is therefore (1.00×10¹⁷/1.24×10¹⁵)^(2/3) = 18.7 mₑ.

With four different tenths of the k-points left out of the fit, though never the two at the edges, the conductivity mass is 205.7, 205.7, 205.7 and 206.6. Its largest change, 1.8 mₑ, is taken as the error from the sampling. BoltzTraP2's four fits and sums, for both carriers, took 98 s on 4 CPUs (Intel Xeon).

Hotter carriers reach further from the edge, where a band is no longer a parabola and other valleys begin:

| Carriers | T (K) | Lightest | Middle | Heaviest | Conductivity mass | Density-of-states mass |
| --- | --- | --- | --- | --- | --- | --- |
| holes | 300 | 24.5 | over 30 | over 30 | over 30 | 10.7 |
| holes | 600 | over 30 | over 30 | over 30 | over 30 | 7.61 |
| holes | 900 | over 30 | over 30 | over 30 | over 30 | 6.16 |
| electrons | 300 | over 30 | over 30 | over 30 | over 30 | 18.7 |
| electrons | 600 | over 30 | over 30 | over 30 | over 30 | 14.8 |
| electrons | 900 | over 30 | over 30 | over 30 | over 30 | 12.7 |

### The undoped crystal

A band holds carriers as N = 2(m kT/2πħ²)^(3/2) levels at its edge would, with m the density-of-states mass above. Heat then excites nᵢ = √(N_c N_v) exp(−E_g/2kT) of each kind. The gap is 2.586 eV, as these bands have it, and is kept at its value for atoms at rest.

| T (K) | N_c (per cm³) | N_v (per cm³) | E_g/2kT | nᵢ (per cm³) | Fermi level above the valence top (eV) |
| --- | --- | --- | --- | --- | --- |
| 300 | 2.03×10²¹ | 8.84×10²⁰ | 50.01 | 0.256 | 1.282 |
| 600 | 4.05×10²¹ | 1.49×10²¹ | 25.00 | 3.39×10¹⁰ | 1.267 |
| 900 | 5.88×10²¹ | 2.00×10²¹ | 16.67 | 1.97×10¹⁴ | 1.251 |

### Limits

A mass's error bar is its largest change when a tenth of the k-points is left out of the fit. That covers the sampling alone, and not the functional or the model. Any open shell's filling is the one in which the run settled, and wasn't compared with others. No Boltzmann mobility is given. Moments that heat has disordered would scatter the carriers and change their bands, which this calculation leaves out. Whether the crystal can be doped is a question for its defects.

## Thermoelectric transport in VCo5F20 (S2)

The bands are VASP's, in r²SCAN, with a Hubbard U where the polymorph has one.

The values are those of state S2, which stands for the polymorph. The bands, and any rates of scattering, are those of the calculation of the carriers.

### From the bands alone

The Seebeck coefficient S is the mean entropy that a carrier takes with it, over its charge. It depends on how the time between collisions changes with energy, and not on its size, so with few carriers, all of one kind, the bands nearly settle it. Rigid bands are filled to each doping. Two simple models show how much it hangs on the scattering: one time for all carriers, and a rate in proportion to the density of states, as sound waves give. σ/τ is the conductivity for each second of that one time. A mean S is tr(σS)/tr σ, in which each direction counts by its conductivity, so off-diagonal terms can put it outside the three entries shown. The second model's rate can turn the sign of S, which is that model's doing and no prediction. Where heat excites about as many carriers as the doping gives, electrons and holes cancel in S, which then hangs on the gap and on the ratio of their times.

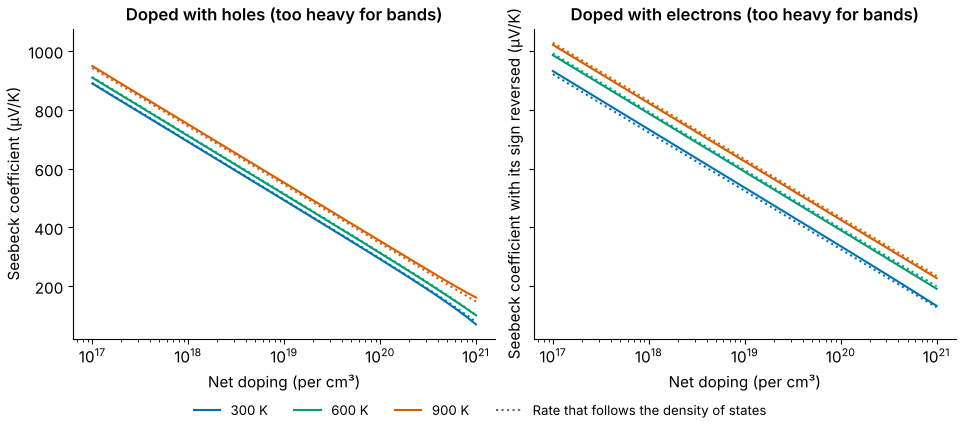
The Seebeck coefficient of VCo5F20 (S2) from its bands alone, for grains side by side. Solid lines give every carrier the same time between collisions, and dotted ones a rate of scattering in proportion to the density of states. Where the carriers are too heavy for bands, the values are only formal.

With holes, which are too heavy for band transport, so that these are formal values, BoltzTraP2's sums give the following, with S in μV/K:

| T (K) | Net doping per cm³ | Fermi level into the band (eV) | S xx | S yy | S zz | Mean S | Mean S in the second model | σ/τ (S/(m s)) |
| --- | --- | --- | --- | --- | --- | --- | --- | --- |
| 300 | 10¹⁷ | −0.235 | +890 | +871 | +909 | +890 | +892 | 3.90×10¹³ |
| 300 | 3×10¹⁷ | −0.207 | +795 | +776 | +814 | +795 | +797 | 1.17×10¹⁴ |
| 300 | 10¹⁸ | −0.175 | +692 | +673 | +710 | +691 | +693 | 3.90×10¹⁴ |
| 300 | 3×10¹⁸ | −0.147 | +597 | +578 | +615 | +597 | +598 | 1.17×10¹⁵ |
| 300 | 10¹⁹ | −0.116 | +493 | +474 | +512 | +493 | +495 | 3.90×10¹⁵ |
| 300 | 3×10¹⁹ | −0.087 | +398 | +380 | +417 | +398 | +400 | 1.16×10¹⁶ |
| 300 | 10²⁰ | −0.055 | +292 | +277 | +311 | +292 | +294 | 3.82×10¹⁶ |
| 300 | 3×10²⁰ | −0.023 | +193 | +186 | +212 | +193 | +196 | 1.09×10¹⁷ |
| 300 | 10²¹ | +0.022 | +70 | +93 | +88 | +70 | +78 | 2.90×10¹⁷ |
| 600 | 10¹⁷ | −0.497 | +906 | +1040 | +1049 | +910 | +912 | 2.41×10¹³ |
| 600 | 3×10¹⁷ | −0.440 | +812 | +946 | +955 | +815 | +817 | 7.23×10¹³ |
| 600 | 10¹⁸ | −0.378 | +708 | +842 | +851 | +711 | +713 | 2.41×10¹⁴ |
| 600 | 3×10¹⁸ | −0.321 | +613 | +747 | +756 | +617 | +619 | 7.23×10¹⁴ |
| 600 | 10¹⁹ | −0.258 | +509 | +644 | +653 | +513 | +515 | 2.40×10¹⁵ |
| 600 | 3×10¹⁹ | −0.201 | +414 | +550 | +559 | +418 | +420 | 7.18×10¹⁵ |
| 600 | 10²⁰ | −0.138 | +309 | +450 | +457 | +313 | +315 | 2.35×10¹⁶ |
| 600 | 3×10²⁰ | −0.076 | +211 | +364 | +370 | +215 | +217 | 6.69×10¹⁶ |
| 600 | 10²¹ | +0.003 | +94 | +292 | +302 | +101 | +102 | 1.79×10¹⁷ |
| 900 | 10¹⁷ | −0.768 | +938 | +1131 | +1181 | +949 | +942 | 1.80×10¹³ |
| 900 | 3×10¹⁷ | −0.683 | +843 | +1037 | +1086 | +855 | +848 | 5.40×10¹³ |
| 900 | 10¹⁸ | −0.589 | +739 | +933 | +982 | +751 | +744 | 1.80×10¹⁴ |
| 900 | 3×10¹⁸ | −0.504 | +645 | +838 | +888 | +656 | +649 | 5.40×10¹⁴ |
| 900 | 10¹⁹ | −0.411 | +541 | +735 | +784 | +552 | +546 | 1.80×10¹⁵ |
| 900 | 3×10¹⁹ | −0.325 | +446 | +640 | +689 | +458 | +451 | 5.37×10¹⁵ |
| 900 | 10²⁰ | −0.230 | +342 | +537 | +586 | +354 | +347 | 1.77×10¹⁶ |
| 900 | 3×10²⁰ | −0.140 | +247 | +444 | +494 | +260 | +252 | 5.08×10¹⁶ |
| 900 | 10²¹ | −0.028 | +144 | +342 | +394 | +162 | +148 | 1.46×10¹⁷ |

With four different tenths of the k-points left out of the fit, the mean S at 300 K and 10¹⁹ holes per cm³ is +492.6, +492.6, +492.6 and +492.6.

With electrons, which are too heavy for band transport, so that these are formal values, BoltzTraP2's sums give the following, with S in μV/K:

| T (K) | Net doping per cm³ | Fermi level into the band (eV) | S xx | S yy | S zz | Mean S | Mean S in the second model | σ/τ (S/(m s)) |
| --- | --- | --- | --- | --- | --- | --- | --- | --- |
| 300 | 10¹⁷ | −0.256 | −987 | −920 | −955 | −932 | −921 | 1.38×10¹³ |
| 300 | 3×10¹⁷ | −0.228 | −892 | −825 | −860 | −837 | −827 | 4.13×10¹³ |
| 300 | 10¹⁸ | −0.197 | −789 | −721 | −757 | −734 | −723 | 1.38×10¹⁴ |
| 300 | 3×10¹⁸ | −0.168 | −694 | −627 | −662 | −639 | −628 | 4.12×10¹⁴ |
| 300 | 10¹⁹ | −0.137 | −590 | −523 | −558 | −535 | −524 | 1.37×10¹⁵ |
| 300 | 3×10¹⁹ | −0.109 | −496 | −428 | −463 | −440 | −430 | 4.09×10¹⁵ |
| 300 | 10²⁰ | −0.077 | −393 | −323 | −358 | −336 | −326 | 1.34×10¹⁶ |
| 300 | 3×10²⁰ | −0.048 | −300 | −226 | −261 | −240 | −231 | 3.80×10¹⁶ |
| 300 | 10²¹ | −0.013 | −203 | −114 | −147 | −133 | −128 | 1.04×10¹⁷ |
| 600 | 10¹⁷ | −0.549 | −1058 | −953 | −987 | −986 | −992 | 6.19×10¹² |
| 600 | 3×10¹⁷ | −0.492 | −963 | −859 | −893 | −891 | −897 | 1.86×10¹³ |
| 600 | 10¹⁸ | −0.429 | −859 | −755 | −789 | −788 | −794 | 6.19×10¹³ |
| 600 | 3×10¹⁸ | −0.373 | −764 | −660 | −694 | −693 | −699 | 1.86×10¹⁴ |
| 600 | 10¹⁹ | −0.310 | −661 | −556 | −591 | −589 | −595 | 6.18×10¹⁴ |
| 600 | 3×10¹⁹ | −0.253 | −566 | −462 | −496 | −495 | −500 | 1.85×10¹⁵ |
| 600 | 10²⁰ | −0.191 | −462 | −357 | −392 | −391 | −397 | 6.10×10¹⁵ |
| 600 | 3×10²⁰ | −0.133 | −368 | −261 | −296 | −296 | −303 | 1.78×10¹⁶ |
| 600 | 10²¹ | −0.066 | −265 | −151 | −190 | −191 | −200 | 5.33×10¹⁶ |
| 900 | 10¹⁷ | −0.852 | −1081 | −976 | −1024 | −1021 | −1028 | 4.01×10¹² |
| 900 | 3×10¹⁷ | −0.767 | −987 | −882 | −930 | −927 | −934 | 1.20×10¹³ |
| 900 | 10¹⁸ | −0.673 | −883 | −778 | −826 | −823 | −830 | 4.01×10¹³ |
| 900 | 3×10¹⁸ | −0.588 | −788 | −683 | −731 | −728 | −736 | 1.20×10¹⁴ |
| 900 | 10¹⁹ | −0.495 | −684 | −579 | −628 | −624 | −632 | 4.01×10¹⁴ |
| 900 | 3×10¹⁹ | −0.409 | −590 | −485 | −533 | −530 | −537 | 1.20×10¹⁵ |
| 900 | 10²⁰ | −0.315 | −486 | −380 | −429 | −426 | −433 | 3.97×10¹⁵ |
| 900 | 3×10²⁰ | −0.229 | −391 | −284 | −334 | −331 | −339 | 1.17×10¹⁶ |
| 900 | 10²¹ | −0.130 | −287 | −176 | −231 | −228 | −236 | 3.63×10¹⁶ |

With four different tenths of the k-points left out of the fit, the mean S at 300 K and 10¹⁹ electrons per cm³ is −535.0, −534.8, −535.1 and −534.9.

### Limits

The error bar on a Seebeck coefficient from the bands alone is its largest change when a tenth of the k-points is left out of the fit. That covers the sampling alone, and not the functional or the model. U − J is 3.3 eV on Co d, as fixed by matching HSE06's moment in this compound. The moments were started opposed, as in the lowest of the calculated orders, and the cell ended with 0.0 μB. That state is kept at every temperature. Any open shell's filling is the one in which the run settled, and wasn't compared with others. No power factor is given. Moments that heat has disordered would scatter the carriers and change their bands, which this calculation leaves out. The holes are so heavy that they may hop, and the Seebeck coefficient of a band then doesn't apply. The electrons are so heavy that they may hop, and the Seebeck coefficient of a band then doesn't apply. The bands are taken as rigid, and as they are at 0 K. Whether the crystal can be doped so far, or survives these temperatures, isn't decided here.
